# Simulated properties of Zr2Si3Se9O, polymorph S3

The nominal charges in Zr2Si3Se9O are Zr +4, Si +4, Se -2 and O -2. A structure search gave the polymorphs and their orderings their names. “The learned potential” is the interatomic potential of that search. Our DFT code, like VASP, is a plane-wave DFT code. These logs supplement a report on the compound, whose other calculations supply the inputs that aren't derived here.

S3, an ordered state, as relaxed in r²SCAN+rVV10 with no U, in fractional coordinates:
P1; a 3.583, b 15.144, c 22.196, α 91.9, β 94.6, γ 96.8
Zr 0.648 0.355 0.920
Zr 0.192 0.284 0.083
Zr 0.291 0.026 0.541
Zr 0.736 0.822 0.637
Zr 0.994 0.773 0.196
Zr 0.489 0.631 0.331
Si 0.383 0.715 0.030
Si 0.102 0.426 0.758
Si 0.778 0.327 0.212
Si 0.008 0.220 0.775
Si 0.857 0.240 0.458
Si 0.259 0.747 0.757
Si 0.728 0.065 0.375
Si 0.501 0.920 0.061
Si 0.045 0.613 0.461
Se 0.407 0.668 0.126
Se 0.608 0.486 0.709
Se 0.171 0.463 0.859
Se 0.769 0.709 0.816
Se 0.781 0.414 0.131
Se 0.685 0.194 0.158
Se 0.219 0.419 0.000
Se 0.621 0.220 0.004
Se 0.827 0.654 0.978
Se 0.060 0.224 0.877
Se 0.402 0.334 0.455
Se 0.865 0.168 0.547
Se 0.570 0.598 0.526
Se 0.316 0.889 0.728
Se 0.180 0.684 0.661
Se 0.824 0.005 0.628
Se 0.203 0.841 0.550
Se 0.449 0.140 0.738
Se 0.716 0.966 0.450
Se 0.028 0.004 0.032
Se 0.543 0.905 0.163
Se 0.320 0.345 0.277
Se 0.078 0.734 0.404
Se 0.955 0.512 0.382
Se 0.551 0.799 0.284
Se 0.932 0.603 0.244
Se 0.185 0.041 0.311
O 0.435 0.823 0.026
O 0.043 0.318 0.747
O 0.792 0.168 0.401
Zr has 7 Se at 2.64–2.85 Å; Si has 4 Se/O at 1.62–2.32 Å.
By those neighbours, the Zr polyhedra share edges and faces with one another and form chains; the Si polyhedra share corners with one another and form chains. All the bonds between cations and anions together form chains.

A calculation below may use another cell or other axes, or relax the structure again.

## Charges and bonding of Zr2Si3Se9O in polymorph S3

It is one ordered structure, in space group P1.

Bader's analysis divides space at the surfaces across which the electron density has no gradient, so that each nucleus has a basin. The basins were found in the density of all electrons, rebuilt from the projector-augmented waves, with the weights of Yu and Trinkle in critic2. The smooth valence density was then added up in them, since a grid can't resolve the cusps at the nuclei.

The cell has 45 atoms, and these vectors in Å, which fix the axes x, y and z and all fractional coordinates: a₁ = (3.5828, 0.0010, -0.0007); a₂ = (1.7902, 15.0389, 0.0081); a₃ = (1.7833, 0.9594, 22.1030). The density is that of r²SCAN+rVV10 in VASP at 600 eV, on a 5×1×1 mesh of k-points, and is tabulated on a grid of 54×240×320 points.

```
       N       E                     dE             d eps       ncg     rms          rms(c)
DAV:   1    -0.674927595435E+03   -0.67493E+03   -0.13016E+01  1424   0.114E+01    0.569E+00
DAV:   2    -0.674497114621E+03    0.43048E+00   -0.90400E-01  1584   0.387E+00    0.352E+00
DAV:   3    -0.674502650386E+03   -0.55358E-02   -0.57690E-01  1584   0.190E+00    0.130E+00
DAV:   4    -0.674498857727E+03    0.37927E-02   -0.74074E-02  1672   0.113E+00    0.364E-01
DAV:   5    -0.674498945968E+03   -0.88241E-04   -0.17584E-02  1576   0.371E-01    0.143E-01
DAV:   6    -0.674498728486E+03    0.21748E-03   -0.23411E-03  1664   0.181E-01    0.717E-02
DAV:   7    -0.674498773135E+03   -0.44650E-04   -0.10181E-03  1680   0.114E-01    0.375E-02
DAV:   8    -0.674498785823E+03   -0.12688E-04   -0.17370E-04  1440   0.646E-02    0.162E-02
DAV:   9    -0.674498823305E+03   -0.37482E-04   -0.96983E-05  1352   0.267E-02    0.123E-02
DAV:  10    -0.674498838700E+03   -0.15395E-04   -0.16356E-05  1040   0.210E-02    0.502E-03
DAV:  11    -0.674498858737E+03   -0.20037E-04   -0.19813E-05  1064   0.130E-02    0.288E-03
DAV:  12    -0.674498865140E+03   -0.64024E-05   -0.54622E-06   864   0.126E-02
   1 F= -.67449887E+03 E0= -.67449887E+03  d E =-.100019E-37
```

This is critic2's table, with the atoms in order of atomic number. Volumes are in bohr³, each of 0.14818 Å³. The last column has the valence electrons in each basin, and the columns cp, ncp and mult, which label the sites, aren't used. Nor are Pop and Lap, the sums of the whole density and its Laplacian, which the cusps spoil.

```
* Integrated atomic properties
# Integrable properties 1 to 4
# Id   cp   ncp   Name  Z   mult     Volume            Pop             Lap          electrons
  1    1    1      O    8   --   1.44122701E+02  9.65943219E+00  4.78320194E-02  7.65338524E+00
  2    2    2      O    8   --   1.36616412E+02  9.69270803E+00  3.37293151E-02  7.65862781E+00
  3    3    3      O    8   --   1.25703741E+02  9.63702941E+00  6.46908506E-02  7.65207248E+00
  4    4    4      Si   14  --   4.89278545E+01  1.12958946E+01 -8.53052863E-02  1.56288842E+00
  5    5    5      Si   14  --   5.00011149E+01  1.12410488E+01 -2.99490937E-01  1.56786634E+00
  6    6    6      Si   14  --   6.20981994E+01  1.16802806E+01  1.22181850E-02  1.97149566E+00
  7    7    7      Si   14  --   4.95063282E+01  1.15101855E+01  3.84097103E-01  1.56665310E+00
  8    8    8      Si   14  --   5.00630879E+01  1.12882296E+01 -1.53095391E-04  1.57267191E+00
  9    9    9      Si   14  --   6.39915506E+01  1.19375235E+01  1.12818641E-01  1.95912825E+00
  10   10   10     Si   14  --   4.93348596E+01  1.15738945E+01 -2.54570944E-02  1.57693620E+00
  11   11   11     Si   14  --   5.07161044E+01  1.13174189E+01  2.07358507E-01  1.57890350E+00
  12   12   12     Si   14  --   6.13307509E+01  1.17261821E+01  3.27131233E-02  1.97265893E+00
  13   13   13     Se   34  --   2.14419008E+02  3.54531568E+01 -9.81997703E-03  7.06324826E+00
  14   14   14     Se   34  --   3.05906345E+02  3.36843485E+01  1.37881881E-01  7.06435365E+00
  15   15   15     Se   34  --   2.26362389E+02  3.66489505E+01  4.78538186E-01  7.06108176E+00
  16   16   16     Se   34  --   3.12530833E+02  3.62412990E+01  4.15594769E-01  7.01487980E+00
  17   17   17     Se   34  --   2.15009723E+02  3.41442330E+01  5.70205558E-02  7.00011670E+00
  18   18   18     Se   34  --   2.49782488E+02  3.34180066E+01 -2.20951981E-01  7.02363663E+00
  19   19   19     Se   34  --   2.03825919E+02  3.51901938E+01 -4.73961605E-01  6.92632011E+00
  20   20   20     Se   34  --   2.06865281E+02  3.34846169E+01  6.81620407E-02  6.94317765E+00
  21   21   21     Se   34  --   2.67062724E+02  3.56234515E+01 -3.71845063E-01  7.06289253E+00
  22   22   22     Se   34  --   2.60646181E+02  3.58172147E+01 -3.25804388E-01  7.06815342E+00
  23   23   23     Se   34  --   2.87512818E+02  3.35734830E+01 -7.80464701E-02  7.06505725E+00
  24   24   24     Se   34  --   2.69731729E+02  3.41795652E+01 -1.41087378E-01  7.05200586E+00
  25   25   25     Se   34  --   2.70928897E+02  3.34167071E+01 -4.73293791E-02  7.01123547E+00
  26   26   26     Se   34  --   2.79950870E+02  3.49687210E+01 -2.31176450E-01  7.01359506E+00
  27   27   27     Se   34  --   2.08840050E+02  3.38922764E+01 -6.29260881E-02  7.03024518E+00
  28   28   28     Se   34  --   1.87073934E+02  3.68608152E+01  7.48466826E-01  6.91645002E+00
  29   29   29     Se   34  --   1.95613786E+02  3.37506134E+01  3.04194736E-01  6.95160714E+00
  30   30   30     Se   34  --   2.85922928E+02  3.37844772E+01  5.07695598E-02  7.05671693E+00
  31   31   31     Se   34  --   2.14477282E+02  3.39632037E+01 -4.29929853E-01  7.06604552E+00
  32   32   32     Se   34  --   3.38013840E+02  3.48074453E+01  4.83402150E-02  7.05422200E+00
  33   33   33     Se   34  --   2.32353922E+02  3.38288718E+01  5.17592444E-02  7.05983867E+00
  34   34   34     Se   34  --   2.59843477E+02  3.38091038E+01 -1.20664336E-01  7.01097361E+00
  35   35   35     Se   34  --   2.05466260E+02  3.35202706E+01  8.13119017E-02  6.99150234E+00
  36   36   36     Se   34  --   2.07828699E+02  3.51668295E+01 -6.92747645E-02  7.02437573E+00
  37   37   37     Se   34  --   2.02344621E+02  3.36509608E+01 -4.83626730E-02  6.92588251E+00
  38   38   38     Se   34  --   2.02275955E+02  3.52982711E+01  3.17471635E-02  6.94524675E+00
  39   39   39     Se   34  --   2.75927635E+02  3.41197345E+01 -1.98733153E-03  7.05934330E+00
  40   40   40     Zr   40  --   9.41823177E+01  3.64666128E+01  1.22168732E-02  1.00366794E+01
  41   41   41     Zr   40  --   9.22450190E+01  3.68405689E+01 -5.40594098E-03  1.00428246E+01
  42   42   42     Zr   40  --   9.35527252E+01  3.70040834E+01  1.65548106E-02  1.00369206E+01
  43   43   43     Zr   40  --   9.18319680E+01  3.64871965E+01 -4.20017670E-01  1.00453892E+01
  44   44   44     Zr   40  --   9.37793135E+01  3.65610614E+01  3.10844721E-02  1.00352719E+01
  45   45   45     Zr   40  --   9.19703899E+01  3.65044670E+01  3.98967804E-02  1.00474234E+01
------------------------------------------------------------------------------------------------
  Sum                            8.03649203E+03  1.28472064E+03 -1.58293031E-11  2.88000001E+02
```

critic2 took 19.1 s, reading the grids included, with 16 threads (AMD EPYC).

The basins hold 288.000 of the cell's 288 valence electrons, and fill 1190.89 of its 1190.89 Å³. An atom's charge is the valence count that the calculation gives it, less the electrons N in its basin. Its radius is that of a sphere of the basin's volume.

| Site | Atoms | Fractional position | Valence | N | Charge (e) | Volume (Å³) | Radius (Å) |
| --- | --- | --- | --- | --- | --- | --- | --- |
| Zr1 | 1 | 0.707 0.645 0.920 | 12 | 10.037 | +1.963 | 13.96 | 1.49 |
| Zr2 | 1 | 0.092 0.716 0.083 | 12 | 10.043 | +1.957 | 13.67 | 1.48 |
| Zr3 | 1 | 0.735 0.974 0.541 | 12 | 10.037 | +1.963 | 13.86 | 1.49 |
| Zr4 | 1 | 0.085 0.178 0.637 | 12 | 10.045 | +1.955 | 13.61 | 1.48 |
| Zr5 | 1 | 0.779 0.227 0.196 | 12 | 10.035 | +1.965 | 13.90 | 1.49 |
| Zr6 | 1 | 0.142 0.369 0.331 | 12 | 10.047 | +1.953 | 13.63 | 1.48 |
| Si1 | 1 | 0.332 0.285 0.030 | 4 | 1.563 | +2.437 | 7.25 | 1.20 |
| Si2 | 1 | 0.324 0.574 0.758 | 4 | 1.568 | +2.432 | 7.41 | 1.21 |
| Si3 | 1 | 0.549 0.673 0.212 | 4 | 1.972 | +2.029 | 9.20 | 1.30 |
| Si4 | 1 | 0.212 0.780 0.775 | 4 | 1.567 | +2.433 | 7.34 | 1.21 |
| Si5 | 1 | 0.383 0.760 0.458 | 4 | 1.573 | +2.427 | 7.42 | 1.21 |
| Si6 | 1 | 0.488 0.253 0.757 | 4 | 1.959 | +2.041 | 9.48 | 1.31 |
| Si7 | 1 | 0.337 0.935 0.375 | 4 | 1.577 | +2.423 | 7.31 | 1.20 |
| Si8 | 1 | 0.419 0.080 0.061 | 4 | 1.579 | +2.421 | 7.52 | 1.22 |
| Si9 | 1 | 0.568 0.387 0.461 | 4 | 1.973 | +2.027 | 9.09 | 1.29 |
| Se1 | 1 | 0.260 0.332 0.126 | 6 | 7.063 | -1.063 | 31.77 | 1.96 |
| Se2 | 1 | 0.878 0.514 0.709 | 6 | 7.064 | -1.064 | 45.33 | 2.21 |
| Se3 | 1 | 0.292 0.537 0.859 | 6 | 7.061 | -1.061 | 33.54 | 2.00 |
| Se4 | 1 | 0.940 0.291 0.816 | 6 | 7.015 | -1.015 | 46.31 | 2.23 |
| Se5 | 1 | 0.633 0.586 0.131 | 6 | 7.000 | -1.000 | 31.86 | 1.97 |
| Se6 | 1 | 0.509 0.806 0.158 | 6 | 7.024 | -1.024 | 37.01 | 2.07 |
| Se7 | 1 | 0.201 0.581 0.000 | 6 | 6.926 | -0.926 | 30.20 | 1.93 |
| Se8 | 1 | 0.598 0.780 0.004 | 6 | 6.943 | -0.943 | 30.65 | 1.94 |
| Se9 | 1 | 0.827 0.346 0.978 | 6 | 7.063 | -1.063 | 39.57 | 2.11 |
| Se10 | 1 | 0.164 0.776 0.877 | 6 | 7.068 | -1.068 | 38.62 | 2.10 |
| Se11 | 1 | 0.932 0.666 0.455 | 6 | 7.065 | -1.065 | 42.61 | 2.17 |
| Se12 | 1 | 0.303 0.832 0.547 | 6 | 7.052 | -1.052 | 39.97 | 2.12 |
| Se13 | 1 | 0.028 0.402 0.526 | 6 | 7.011 | -1.011 | 40.15 | 2.12 |
| Se14 | 1 | 0.573 0.111 0.728 | 6 | 7.014 | -1.014 | 41.48 | 2.15 |
| Se15 | 1 | 0.504 0.316 0.661 | 6 | 7.030 | -1.030 | 30.95 | 1.95 |
| Se16 | 1 | 0.181 0.995 0.628 | 6 | 6.917 | -0.917 | 27.72 | 1.88 |
| Se17 | 1 | 0.638 0.159 0.550 | 6 | 6.952 | -0.952 | 28.99 | 1.91 |
| Se18 | 1 | 0.691 0.860 0.738 | 6 | 7.057 | -1.057 | 42.37 | 2.16 |
| Se19 | 1 | 0.249 0.034 0.450 | 6 | 7.066 | -1.066 | 31.78 | 1.97 |
| Se20 | 1 | 0.976 0.996 0.032 | 6 | 7.054 | -1.054 | 50.09 | 2.29 |
| Se21 | 1 | 0.361 0.095 0.163 | 6 | 7.060 | -1.060 | 34.43 | 2.02 |
| Se22 | 1 | 0.026 0.655 0.277 | 6 | 7.011 | -1.011 | 38.50 | 2.09 |
| Se23 | 1 | 0.657 0.266 0.404 | 6 | 6.992 | -0.992 | 30.45 | 1.94 |
| Se24 | 1 | 0.556 0.488 0.382 | 6 | 7.024 | -1.024 | 30.80 | 1.94 |
| Se25 | 1 | 0.248 0.201 0.284 | 6 | 6.926 | -0.926 | 29.98 | 1.93 |
| Se26 | 1 | 0.671 0.397 0.244 | 6 | 6.945 | -0.945 | 29.97 | 1.93 |
| Se27 | 1 | 0.857 0.959 0.311 | 6 | 7.059 | -1.059 | 40.89 | 2.14 |
| O1 | 1 | 0.388 0.177 0.026 | 6 | 7.653 | -1.653 | 21.36 | 1.72 |
| O2 | 1 | 0.275 0.682 0.747 | 6 | 7.659 | -1.659 | 20.24 | 1.69 |
| O3 | 1 | 0.376 0.832 0.401 | 6 | 7.652 | -1.652 | 18.63 | 1.64 |

For an error bar the charges were found again in r²SCAN with lighter settings: 500 eV, a 4×1×1 mesh, a grid of 48×180×270 points and no rVV10.

```
* Integrated atomic properties
# Integrable properties 1 to 4
# Id   cp   ncp   Name  Z   mult     Volume            Pop             Lap          electrons
  1    1    1      O    8   --   1.40990574E+02  9.71982252E+00 -1.85435705E-01  7.63927187E+00
  2    2    2      O    8   --   1.33303700E+02  9.64368879E+00  4.85546440E-01  7.64403620E+00
  3    3    3      O    8   --   1.24376919E+02  9.67101045E+00 -6.86869923E-02  7.64171195E+00
  4    4    4      Si   14  --   4.97191305E+01  1.18035026E+01 -1.27938246E-01  1.57426867E+00
  5    5    5      Si   14  --   5.08261474E+01  1.10151388E+01 -2.81243762E-01  1.57767513E+00
  6    6    6      Si   14  --   6.29775638E+01  1.20603879E+01 -1.81610041E-01  1.97781537E+00
  7    7    7      Si   14  --   5.03077900E+01  1.12292893E+01 -8.87502259E-01  1.57236019E+00
  8    8    8      Si   14  --   5.03887559E+01  1.16360884E+01  2.56190107E-02  1.58074939E+00
  9    9    9      Si   14  --   6.47985822E+01  1.14626164E+01 -7.71976330E-02  1.96658502E+00
  10   10   10     Si   14  --   4.98892920E+01  1.12865899E+01 -1.66188033E-01  1.58309244E+00
  11   11   11     Si   14  --   5.13207046E+01  1.11027834E+01 -1.31925290E-01  1.58994737E+00
  12   12   12     Si   14  --   6.21553707E+01  1.14592412E+01 -1.63937482E-01  1.97801584E+00
  13   13   13     Se   34  --   2.14732320E+02  3.37507108E+01  4.00190226E-01  7.06299847E+00
  14   14   14     Se   34  --   3.06117836E+02  3.34328225E+01  4.44872720E-02  7.06476633E+00
  15   15   15     Se   34  --   2.26147524E+02  3.60005291E+01  7.46461891E-01  7.05581181E+00
  16   16   16     Se   34  --   3.14102910E+02  3.35096548E+01 -8.31637941E-02  7.01957884E+00
  17   17   17     Se   34  --   2.14340788E+02  3.33446136E+01 -8.58135209E-02  6.99595865E+00
  18   18   18     Se   34  --   2.48359878E+02  3.34692745E+01  7.74262113E-02  7.01190973E+00
  19   19   19     Se   34  --   2.03393750E+02  3.33348579E+01 -9.30545352E-01  6.92289825E+00
  20   20   20     Se   34  --   2.06616994E+02  3.34769699E+01  4.25074472E-01  6.94042230E+00
  21   21   21     Se   34  --   2.68657182E+02  3.41229611E+01  4.15843293E-01  7.06313544E+00
  22   22   22     Se   34  --   2.62312587E+02  3.44613308E+01  2.13181025E-01  7.06889118E+00
  23   23   23     Se   34  --   2.86066433E+02  3.41050424E+01 -6.05814513E-01  7.06479716E+00
  24   24   24     Se   34  --   2.70697771E+02  3.34308794E+01 -8.99272436E-02  7.04253362E+00
  25   25   25     Se   34  --   2.71905185E+02  3.36371407E+01  2.38860814E-02  7.01944837E+00
  26   26   26     Se   34  --   2.77804460E+02  3.34302285E+01  2.10973935E-01  7.00724062E+00
  27   27   27     Se   34  --   2.08407642E+02  3.39486412E+01  1.84729884E-01  7.02197361E+00
  28   28   28     Se   34  --   1.87136103E+02  3.33346099E+01 -3.70386604E+00  6.91416438E+00
  29   29   29     Se   34  --   1.95186362E+02  3.33279577E+01 -8.22641172E-02  6.94829247E+00
  30   30   30     Se   34  --   2.85133584E+02  3.58753870E+01 -1.56319051E-02  7.05914663E+00
  31   31   31     Se   34  --   2.14490883E+02  3.36810901E+01 -7.50907255E-02  7.06651735E+00
  32   32   32     Se   34  --   3.37205998E+02  3.37860083E+01 -3.88694026E-01  7.05101924E+00
  33   33   33     Se   34  --   2.32085550E+02  3.47585514E+01  3.04487968E-02  7.05343610E+00
  34   34   34     Se   34  --   2.60625621E+02  3.57624438E+01  8.60243156E-01  7.01728082E+00
  35   35   35     Se   34  --   2.05001483E+02  3.37534832E+01  4.78217322E-01  6.98477155E+00
  36   36   36     Se   34  --   2.06657934E+02  3.59967308E+01 -2.34639595E-01  7.01423885E+00
  37   37   37     Se   34  --   2.01943104E+02  3.37173145E+01  1.89511843E-02  6.92258778E+00
  38   38   38     Se   34  --   2.01793740E+02  3.34586175E+01 -1.39138772E-01  6.94160530E+00
  39   39   39     Se   34  --   2.76613999E+02  3.41825661E+01  2.85982263E-01  7.06237255E+00
  40   40   40     Zr   40  --   9.48282422E+01  3.66113097E+01  5.56163518E-03  1.00405238E+01
  41   41   41     Zr   40  --   9.32730882E+01  3.65557224E+01  2.46523033E-01  1.00499759E+01
  42   42   42     Zr   40  --   9.41647339E+01  3.67064602E+01 -1.83869322E-02  1.00425267E+01
  43   43   43     Zr   40  --   9.24358690E+01  5.73007344E+01  3.78154068E+00  1.00503783E+01
  44   44   44     Zr   40  --   9.43224144E+01  3.74584419E+01 -3.05572794E-01  1.00391104E+01
  45   45   45     Zr   40  --   9.28755324E+01  3.63097049E+01  6.93269538E-02  1.00541599E+01
------------------------------------------------------------------------------------------------
  Sum                            8.03649203E+03  1.29212295E+03  1.45548434E-11  2.88000002E+02
```

critic2 took 8.4 s, reading the grids included, with 16 threads (AMD EPYC).

Then they were found with those settings in the hybrid HSE06.

```
       N       E                     dE             d eps       ncg     rms          rms(c)
DAV:   1    -0.316156957066E+03   -0.31616E+03   -0.12236E+01  1296   0.913E+00    0.328E+00
DAV:   2    -0.316280887099E+03   -0.12393E+00   -0.58413E-01  1600   0.216E+00    0.289E+00
DAV:   3    -0.316281947450E+03   -0.10604E-02   -0.49886E-02  1776   0.609E-01    0.231E+00
DAV:   4    -0.316282328435E+03   -0.38098E-03   -0.17232E-02  1488   0.300E-01    0.180E+00
DAV:   5    -0.316285829376E+03   -0.35009E-02   -0.99354E-03  1568   0.226E-01    0.140E+00
DAV:   6    -0.316289443971E+03   -0.36146E-02   -0.36781E-03  1232   0.143E-01    0.108E+00
DAV:   7    -0.316292473266E+03   -0.30293E-02   -0.19592E-03   928   0.114E-01    0.838E-01
DAV:   8    -0.316294366388E+03   -0.18931E-02   -0.11883E-03   928   0.107E-01    0.649E-01
DAV:   9    -0.316295765850E+03   -0.13995E-02   -0.86393E-04   816   0.967E-02    0.503E-01
DAV:  10    -0.316296648600E+03   -0.88275E-03   -0.54720E-04   768   0.814E-02    0.391E-01
DAV:  11    -0.316297362253E+03   -0.71365E-03   -0.40971E-04   768   0.682E-02    0.306E-01
DAV:  12    -0.316297667692E+03   -0.30544E-03   -0.17390E-04   768   0.517E-02    0.236E-01
DAV:  13    -0.316297848516E+03   -0.18082E-03   -0.88128E-05   720   0.387E-02    0.181E-01
DAV:  14    -0.316297974937E+03   -0.12642E-03   -0.55345E-05   720   0.333E-02
   1 F= -.31629797E+03 E0= -.31629797E+03  d E =-.328863E-21
```

```
* Integrated atomic properties
# Integrable properties 1 to 4
# Id   cp   ncp   Name  Z   mult     Volume            Pop             Lap          electrons
  1    1    1      O    8   --   1.40892896E+02  9.72072553E+00 -1.73380504E-01  7.64030305E+00
  2    2    2      O    8   --   1.33184062E+02  9.64469597E+00  4.13368753E-01  7.64491772E+00
  3    3    3      O    8   --   1.24307117E+02  9.67175951E+00 -6.89766605E-02  7.64259861E+00
  4    4    4      Si   14  --   4.99137083E+01  1.18190847E+01 -1.16659272E-01  1.58956778E+00
  5    5    5      Si   14  --   5.09648323E+01  1.10284876E+01 -2.88929506E-01  1.59079824E+00
  6    6    6      Si   14  --   6.29154570E+01  1.20708534E+01 -1.61711344E-01  1.98813112E+00
  7    7    7      Si   14  --   5.04616337E+01  1.12436881E+01 -9.12557133E-01  1.58645596E+00
  8    8    8      Si   14  --   5.05355446E+01  1.16498036E+01  1.35920039E-02  1.59428274E+00
  9    9    9      Si   14  --   6.46877393E+01  1.14738988E+01 -6.63862630E-02  1.97772865E+00
  10   10   10     Si   14  --   5.00854553E+01  1.13012841E+01 -1.77229630E-01  1.59757419E+00
  11   11   11     Si   14  --   5.14571516E+01  1.11164527E+01 -1.47473157E-01  1.60335845E+00
  12   12   12     Si   14  --   6.20805141E+01  1.14692712E+01 -1.60534701E-01  1.98796793E+00
  13   13   13     Se   34  --   2.14732963E+02  3.37519481E+01  3.95192161E-01  7.06411938E+00
  14   14   14     Se   34  --   3.06231587E+02  3.34234700E+01  1.25882395E-01  7.05584504E+00
  15   15   15     Se   34  --   2.26242457E+02  3.60035109E+01  7.80182224E-01  7.05839908E+00
  16   16   16     Se   34  --   3.14219319E+02  3.35037912E+01 -8.44623311E-02  7.01443668E+00
  17   17   17     Se   34  --   2.14352276E+02  3.33475138E+01 -9.85230440E-02  6.99863580E+00
  18   18   18     Se   34  --   2.48455364E+02  3.34730149E+01  6.12240975E-02  7.01573188E+00
  19   19   19     Se   34  --   2.03615460E+02  3.33509901E+01 -9.13296286E-01  6.93843431E+00
  20   20   20     Se   34  --   2.06711937E+02  3.34939049E+01  4.09322486E-01  6.95677332E+00
  21   21   21     Se   34  --   2.68232581E+02  3.41140715E+01  3.58308052E-01  7.05445435E+00
  22   22   22     Se   34  --   2.62229860E+02  3.44631973E+01  2.52523918E-01  7.07056822E+00
  23   23   23     Se   34  --   2.85889942E+02  3.40955494E+01 -5.92073141E-01  7.05599314E+00
  24   24   24     Se   34  --   2.70953490E+02  3.34326596E+01 -9.48977491E-02  7.04449016E+00
  25   25   25     Se   34  --   2.71920410E+02  3.36345778E+01  5.39186118E-02  7.01754772E+00
  26   26   26     Se   34  --   2.78090505E+02  3.34315695E+01  2.01740473E-01  7.00888352E+00
  27   27   27     Se   34  --   2.08522744E+02  3.39545396E+01  1.14599925E-02  7.02772929E+00
  28   28   28     Se   34  --   1.87351164E+02  3.33511152E+01 -4.26055688E+00  6.93014478E+00
  29   29   29     Se   34  --   1.95389787E+02  3.33437862E+01 -1.68308616E-01  6.96371865E+00
  30   30   30     Se   34  --   2.84625705E+02  3.58669962E+01 -1.50434548E-02  7.05039366E+00
  31   31   31     Se   34  --   2.14504191E+02  3.36825928E+01 -4.53017786E-02  7.06795536E+00
  32   32   32     Se   34  --   3.37562492E+02  3.37764788E+01 -3.57197630E-01  7.04213093E+00
  33   33   33     Se   34  --   2.32148622E+02  3.47618234E+01  4.79887262E-02  7.05671089E+00
  34   34   34     Se   34  --   2.60743926E+02  3.57583637E+01  8.64566648E-01  7.01339286E+00
  35   35   35     Se   34  --   2.05016906E+02  3.37560631E+01  4.64352158E-01  6.98738625E+00
  36   36   36     Se   34  --   2.06783249E+02  3.60018173E+01 -2.17050802E-01  7.01936506E+00
  37   37   37     Se   34  --   2.02171927E+02  3.37332742E+01  2.66619458E-02  6.93831707E+00
  38   38   38     Se   34  --   2.02020605E+02  3.34747983E+01 -1.45528233E-01  6.95750921E+00
  39   39   39     Se   34  --   2.76498063E+02  3.41731840E+01  2.78644571E-01  7.05336362E+00
  40   40   40     Zr   40  --   9.44871915E+01  3.65814516E+01 -2.74535922E-04  1.00106061E+01
  41   41   41     Zr   40  --   9.29134640E+01  3.65245663E+01  2.19479807E-01  1.00189741E+01
  42   42   42     Zr   40  --   9.38223075E+01  3.66765740E+01  9.86853576E-03  1.00127458E+01
  43   43   43     Zr   40  --   9.20727234E+01  5.72685383E+01  4.51546467E+00  1.00194185E+01
  44   44   44     Zr   40  --   9.39742878E+01  3.74285366E+01 -3.13359228E-01  1.00089994E+01
  45   45   45     Zr   40  --   9.25184118E+01  3.62783344E+01  7.59696458E-02  1.00231432E+01
------------------------------------------------------------------------------------------------
  Sum                            8.03649203E+03  1.29212261E+03 -2.07885098E-12  2.88000002E+02
```

The error bar is the root of the sum of the squares of the two changes in each element's mean. It covers the settings and the choice between these two functionals, and not the choice of how to divide space.

| Element | First run (e) | Lighter settings (e) | HSE06 (e) | ± |
| --- | --- | --- | --- | --- |
| Zr | +1.959 | +1.954 | +1.984 | 0.031 |
| Si | +2.297 | +2.289 | +2.276 | 0.015 |
| Se | -1.017 | -1.015 | -1.017 | 0.003 |
| O | -1.655 | -1.642 | -1.643 | 0.013 |

Hirshfeld's rule divides space otherwise. It shares the density at each point among the atoms in proportion to their free, neutral densities, and usually gives smaller charges. Here it was applied to the smooth valence density of the first run.

```
* Integrated atomic properties
# Integrable properties 1 to 4
# Id   cp   ncp   Name  Z   mult     Volume            Pop             Lap          electrons
  1    1    1      O    8   --   7.25714225E+01  8.28015461E+00 -2.97843475E+00  6.25320422E+00
  2    2    2      O    8   --   7.00834199E+01  8.30899320E+00 -2.98863802E+00  6.25340118E+00
  3    3    3      O    8   --   6.65591729E+01  8.26026353E+00 -2.97669165E+00  6.25451840E+00
  4    4    4      Si   14  --   1.57823405E+02  1.34598901E+01  2.80378539E+00  3.70973453E+00
  5    5    5      Si   14  --   1.62960647E+02  1.33991507E+01  2.80288579E+00  3.70967063E+00
  6    6    6      Si   14  --   1.42194076E+02  1.35435646E+01  1.70095631E+00  3.80232134E+00
  7    7    7      Si   14  --   1.68261102E+02  1.36738832E+01  2.80007312E+00  3.71340191E+00
  8    8    8      Si   14  --   1.60091862E+02  1.34456577E+01  2.79571267E+00  3.71298067E+00
  9    9    9      Si   14  --   1.65036362E+02  1.38140329E+01  1.71739374E+00  3.80271629E+00
  10   10   10     Si   14  --   1.47885624E+02  1.37246039E+01  2.78677259E+00  3.71077988E+00
  11   11   11     Si   14  --   1.75214915E+02  1.34631851E+01  2.79049667E+00  3.70817252E+00
  12   12   12     Si   14  --   1.38791881E+02  1.35891606E+01  1.70977953E+00  3.80279329E+00
  13   13   13     Se   34  --   1.72505545E+02  3.45003500E+01 -1.09168585E+00  6.13958974E+00
  14   14   14     Se   34  --   2.45466802E+02  3.27038117E+01 -8.90966032E-01  6.10226505E+00
  15   15   15     Se   34  --   1.80697047E+02  3.57055226E+01 -1.10442802E+00  6.14654859E+00
  16   16   16     Se   34  --   2.49691752E+02  3.53117445E+01 -9.09618392E-01  6.10273963E+00
  17   17   17     Se   34  --   1.80409118E+02  3.32250581E+01 -1.01430213E+00  6.10868590E+00
  18   18   18     Se   34  --   2.07799496E+02  3.24940468E+01 -1.04365929E+00  6.12735622E+00
  19   19   19     Se   34  --   1.68583461E+02  3.44223843E+01 -1.07487510E+00  6.19441078E+00
  20   20   20     Se   34  --   1.72521120E+02  3.27092877E+01 -1.08037490E+00  6.20433580E+00
  21   21   21     Se   34  --   2.16719578E+02  3.46367355E+01 -9.14497790E-01  6.09464045E+00
  22   22   22     Se   34  --   2.10926237E+02  3.48628961E+01 -1.09404516E+00  6.14315219E+00
  23   23   23     Se   34  --   2.29867157E+02  3.25949711E+01 -8.90582172E-01  6.10489922E+00
  24   24   24     Se   34  --   2.16363036E+02  3.32339478E+01 -1.09199639E+00  6.13629735E+00
  25   25   25     Se   34  --   2.23341021E+02  3.24742835E+01 -9.54472676E-01  6.08640360E+00
  26   26   26     Se   34  --   2.30660905E+02  3.40467865E+01 -1.01475393E+00  6.11917857E+00
  27   27   27     Se   34  --   1.72988093E+02  3.29725106E+01 -1.04977655E+00  6.13865814E+00
  28   28   28     Se   34  --   1.55300351E+02  3.60980507E+01 -1.07792557E+00  6.19061811E+00
  29   29   29     Se   34  --   1.59689907E+02  3.29661054E+01 -1.10105748E+00  6.20352792E+00
  30   30   30     Se   34  --   2.27091803E+02  3.28041400E+01 -8.97847043E-01  6.09497337E+00
  31   31   31     Se   34  --   1.71705334E+02  3.30102412E+01 -1.09137831E+00  6.14169574E+00
  32   32   32     Se   34  --   2.64104106E+02  3.38224121E+01 -9.24514500E-01  6.08754269E+00
  33   33   33     Se   34  --   1.86487987E+02  3.28833544E+01 -1.09328487E+00  6.14357909E+00
  34   34   34     Se   34  --   2.10037779E+02  3.28700952E+01 -9.42718020E-01  6.08936434E+00
  35   35   35     Se   34  --   1.72274753E+02  3.26055574E+01 -1.00677240E+00  6.10440727E+00
  36   36   36     Se   34  --   1.71319701E+02  3.42445285E+01 -1.05205686E+00  6.13043772E+00
  37   37   37     Se   34  --   1.67344670E+02  3.28790988E+01 -1.07310021E+00  6.19048919E+00
  38   38   38     Se   34  --   1.65291633E+02  3.45145840E+01 -1.09463395E+00  6.19837417E+00
  39   39   39     Se   34  --   2.25583368E+02  3.31394904E+01 -9.02002462E-01  6.09733226E+00
  40   40   40     Zr   40  --   1.79962930E+02  3.81550735E+01  2.44037272E+00  1.16491920E+01
  41   41   41     Zr   40  --   1.74762079E+02  3.85373167E+01  2.39575303E+00  1.16623026E+01
  42   42   42     Zr   40  --   1.79627889E+02  3.86931335E+01  2.43873571E+00  1.16495271E+01
  43   43   43     Zr   40  --   1.71131368E+02  3.81884475E+01  2.41177227E+00  1.16686550E+01
  44   44   44     Zr   40  --   1.77218604E+02  3.82510720E+01  2.43093878E+00  1.16491198E+01
  45   45   45     Zr   40  --   1.71543510E+02  3.82010601E+01  2.39566215E+00  1.16660062E+01
------------------------------------------------------------------------------------------------
  Sum                            8.03649203E+03  1.28472064E+03 -1.28769884E-10  2.88000001E+02
```

critic2 took 28.2 s, reading the grids included, with 16 threads (AMD EPYC).

| Element | Valence | Mean N | Hirshfeld charge (e) | Bader charge (e) |
| --- | --- | --- | --- | --- |
| Zr | 12 | 11.657 | +0.343 | +1.959 |
| Si | 4 | 3.741 | +0.259 | +2.297 |
| Se | 6 | 6.134 | -0.134 | -1.017 |
| O | 6 | 6.254 | -0.254 | -1.655 |

The nominal charges are oxidation states that were assumed with the composition, and not calculated, so they need not be this structure's. Against them the mean Bader charges are Zr +1.96 for +4 (49%), Si +2.30 for +4 (57%), Se -1.02 for -2 (51%) and O -1.65 for -2 (83%).

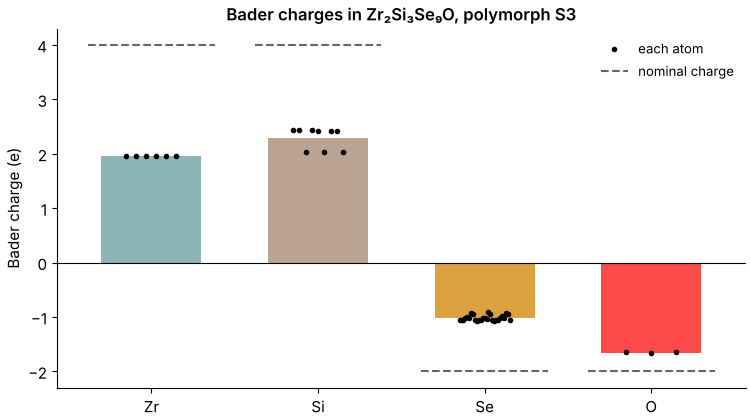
The Bader charge of each atom (dots) and each element's mean (bars), with the assumed nominal charges (dashed).

Neighbours are pairs with no third atom in the sphere that they span, and within 1.2 times either atom's nearest distance, with each distance scaled by the two covalent radii. A contact with under a fifth of the density of the densest one between the same elements is left out, as is one whose line dips twice. Along each pair's straight line the density of all electrons was interpolated, and its least value found. That lies close to the bond critical point of an unbent bond. It is low where closed shells touch, and higher where electrons are shared. Its place divides the distance into two radii.

| Pair | Distance (Å) | In the cell | Least density (e/Å³) | First radius (Å) | Second radius (Å) |
| --- | --- | --- | --- | --- | --- |
| Si2–O2 | 1.622 | 1 | 1.038 | 0.68 | 0.94 |
| Si5–O3 | 1.626 | 1 | 1.026 | 0.68 | 0.94 |
| Si4–O2 | 1.627 | 1 | 1.022 | 0.68 | 0.94 |
| Si8–O1 | 1.627 | 1 | 1.024 | 0.68 | 0.94 |
| Si1–O1 | 1.631 | 1 | 1.013 | 0.69 | 0.95 |
| Si7–O3 | 1.631 | 1 | 1.011 | 0.69 | 0.95 |
| Si6–Se14 | 2.254 | 1 | 0.658 | 0.81 | 1.44 |
| Si9–Se23 | 2.258 | 1 | 0.656 | 0.84 | 1.42 |
| Si3–Se5 | 2.263 | 1 | 0.651 | 0.84 | 1.43 |
| Si1–Se1 | 2.264 | 1 | 0.655 | 0.84 | 1.43 |
| Si4–Se10 | 2.266 | 1 | 0.652 | 0.82 | 1.45 |
| Si5–Se12 | 2.272 | 1 | 0.654 | 0.82 | 1.45 |
| Si7–Se19 | 2.275 | 1 | 0.646 | 0.84 | 1.43 |
| Si9–Se24 | 2.277 | 1 | 0.626 | 0.82 | 1.46 |
| Si3–Se6 | 2.279 | 1 | 0.625 | 0.82 | 1.46 |
| Si8–Se21 | 2.279 | 1 | 0.647 | 0.82 | 1.46 |
| Si2–Se3 | 2.285 | 1 | 0.640 | 0.85 | 1.44 |
| Si6–Se15 | 2.286 | 1 | 0.618 | 0.82 | 1.46 |
| Si4–Se18 | 2.291 | 1 | 0.633 | 0.82 | 1.47 |
| Si4–Se18 | 2.292 | 1 | 0.633 | 0.83 | 1.47 |
| Si2–Se2 | 2.293 | 2 | 0.631 | 0.83 | 1.47 |
| Si5–Se11 | 2.293 | 1 | 0.630 | 0.83 | 1.47 |
| Si5–Se11 | 2.294 | 1 | 0.630 | 0.83 | 1.47 |
| Si1–Se9 | 2.295 | 2 | 0.628 | 0.83 | 1.47 |
| Si7–Se27 | 2.298 | 2 | 0.627 | 0.83 | 1.47 |
| Si8–Se20 | 2.299 | 2 | 0.628 | 0.83 | 1.47 |
| Si6–Se4 | 2.308 | 2 | 0.609 | 0.85 | 1.45 |
| Si3–Se22 | 2.314 | 2 | 0.604 | 0.86 | 1.46 |
| Si9–Se13 | 2.315 | 2 | 0.603 | 0.86 | 1.46 |
| Zr2–Se8 | 2.642 | 1 | 0.440 | 1.27 | 1.37 |
| Zr2–Se8 | 2.643 | 1 | 0.439 | 1.27 | 1.37 |
| Zr6–Se26 | 2.643 | 1 | 0.438 | 1.27 | 1.37 |
| Zr6–Se26 | 2.644 | 1 | 0.436 | 1.27 | 1.37 |
| Zr4–Se17 | 2.653 | 1 | 0.429 | 1.25 | 1.41 |
| Zr4–Se17 | 2.655 | 1 | 0.427 | 1.25 | 1.41 |
| Zr3–Se16 | 2.656 | 1 | 0.428 | 1.25 | 1.41 |
| Zr3–Se16 | 2.657 | 1 | 0.427 | 1.25 | 1.41 |
| Zr1–Se7 | 2.658 | 1 | 0.428 | 1.25 | 1.41 |
| Zr5–Se25 | 2.660 | 1 | 0.426 | 1.25 | 1.41 |
| Zr5–Se25 | 2.661 | 1 | 0.425 | 1.25 | 1.41 |
| Zr1–Se7 | 2.662 | 1 | 0.425 | 1.25 | 1.41 |
| Zr4–Se16 | 2.762 | 1 | 0.349 | 1.30 | 1.46 |
| Zr6–Se25 | 2.776 | 1 | 0.339 | 1.30 | 1.47 |
| Zr3–Se12 | 2.786 | 2 | 0.328 | 1.31 | 1.48 |
| Zr5–Se21 | 2.795 | 2 | 0.322 | 1.31 | 1.48 |
| Zr1–Se10 | 2.799 | 1 | 0.320 | 1.32 | 1.48 |
| Zr1–Se3 | 2.801 | 2 | 0.318 | 1.32 | 1.48 |
| Zr1–Se10 | 2.803 | 1 | 0.318 | 1.32 | 1.49 |
| Zr2–Se7 | 2.804 | 1 | 0.321 | 1.32 | 1.49 |
| Zr3–Se17 | 2.804 | 1 | 0.322 | 1.32 | 1.49 |
| Zr5–Se26 | 2.805 | 1 | 0.322 | 1.32 | 1.49 |
| Zr5–Se1 | 2.806 | 1 | 0.316 | 1.32 | 1.49 |
| Zr4–Se15 | 2.808 | 2 | 0.325 | 1.32 | 1.49 |
| Zr6–Se24 | 2.809 | 2 | 0.324 | 1.32 | 1.49 |
| Zr5–Se1 | 2.810 | 1 | 0.314 | 1.32 | 1.49 |
| Zr3–Se19 | 2.817 | 1 | 0.309 | 1.32 | 1.49 |
| Zr3–Se19 | 2.818 | 1 | 0.308 | 1.32 | 1.49 |
| Zr1–Se8 | 2.819 | 1 | 0.313 | 1.32 | 1.49 |
| Zr2–Se6 | 2.824 | 1 | 0.317 | 1.33 | 1.50 |
| Zr2–Se6 | 2.825 | 1 | 0.317 | 1.33 | 1.50 |
| Zr2–Se5 | 2.834 | 1 | 0.309 | 1.33 | 1.50 |
| Zr2–Se5 | 2.836 | 1 | 0.308 | 1.33 | 1.50 |
| Zr6–Se23 | 2.841 | 1 | 0.304 | 1.34 | 1.51 |
| Zr6–Se23 | 2.842 | 1 | 0.304 | 1.34 | 1.51 |
| Zr4–Se14 | 2.843 | 1 | 0.303 | 1.34 | 1.51 |
| Zr4–Se14 | 2.845 | 1 | 0.302 | 1.34 | 1.51 |
| Zr1–Zr1 | 3.583 | 1 | 0.120 | 1.79 | 1.79 |
| Zr2–Zr2 | 3.583 | 1 | 0.121 | 1.79 | 1.79 |
| Zr3–Zr3 | 3.583 | 1 | 0.120 | 1.79 | 1.79 |
| Zr4–Zr4 | 3.583 | 1 | 0.120 | 1.79 | 1.79 |
| Zr5–Zr5 | 3.583 | 1 | 0.119 | 1.79 | 1.79 |
| Zr6–Zr6 | 3.583 | 1 | 0.121 | 1.79 | 1.79 |

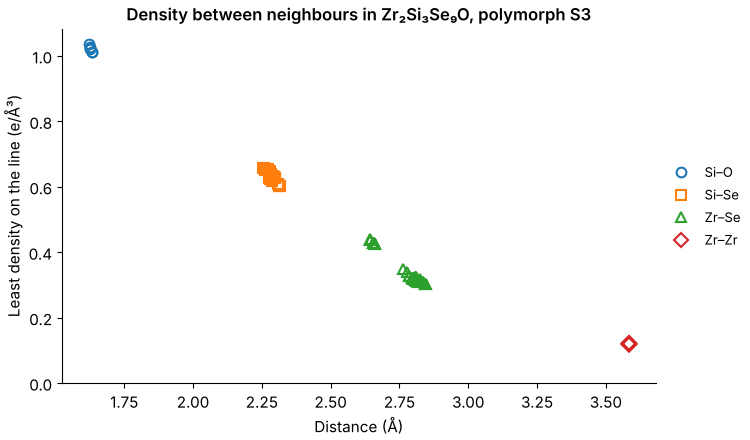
The least electron density on the straight line between each pair of neighbours, against their distance.

This is the density in e/Å³ along the densest contact of each pair of elements, against the share of the way from the first atom to the second.

| Share | Si–O, 1.62 Å | Si–Se, 2.25 Å | Zr–Se, 2.64 Å | Zr–Zr, 3.58 Å |
| --- | --- | --- | --- | --- |
| 0.15 | 35.4 | 12.4 | 11.6 | 4.83 |
| 0.20 | 14.6 | 3.41 | 5.1 | 2.22 |
| 0.25 | 5.77 | 1.2 | 3.03 | 0.862 |
| 0.30 | 2.45 | 0.732 | 1.66 | 0.343 |
| 0.35 | 1.34 | 0.66 | 0.906 | 0.181 |
| 0.40 | 1.05 | 0.665 | 0.565 | 0.135 |
| 0.45 | 1.08 | 0.691 | 0.451 | 0.123 |
| 0.50 | 1.26 | 0.739 | 0.448 | 0.121 |
| 0.55 | 1.57 | 0.818 | 0.513 | 0.123 |
| 0.60 | 2.02 | 0.936 | 0.636 | 0.135 |
| 0.65 | 2.64 | 1.13 | 0.823 | 0.181 |
| 0.70 | 3.51 | 1.57 | 1.1 | 0.343 |
| 0.75 | 4.62 | 3.1 | 1.71 | 0.863 |
| 0.80 | 5.95 | 9.36 | 4.24 | 2.22 |
| 0.85 | 8.11 | 33.5 | 17.4 | 4.83 |

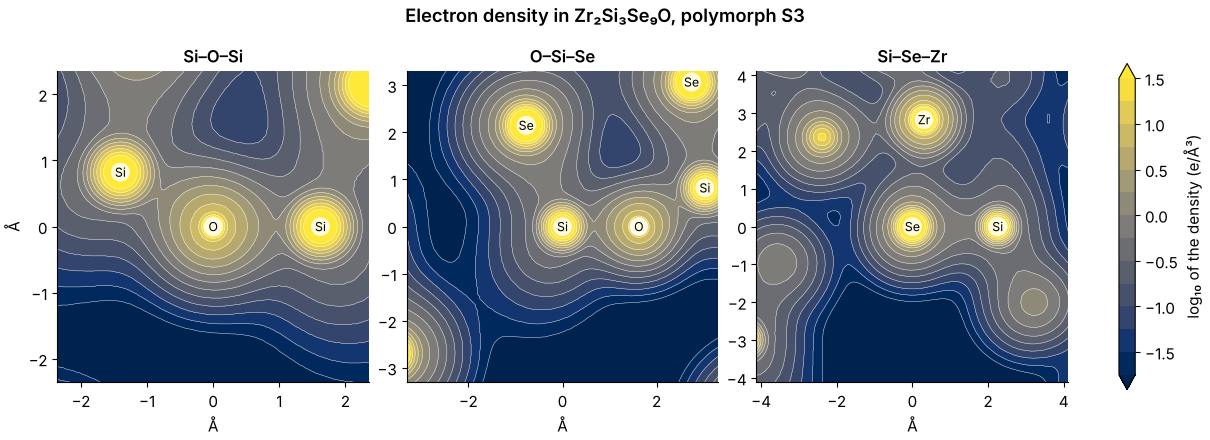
The density of all electrons in planes through Si–O–Si, O–Si–Se and Si–Se–Zr, with contours a quarter of a decade apart. Atoms within 0.35 Å of a plane are labelled.

The electron localisation function, ELF, is near 1 where electrons pair, 0.5 in a uniform gas, and near 0 between closed shells. It was found from the smooth valence orbitals on a grid of 24×96×140 points, so it is only qualitative near a nucleus, and means nothing inside the cores. These are its values along the same lines.

| Share | Si–O | Si–Se | Zr–Se | Zr–Zr |
| --- | --- | --- | --- | --- |
| 0.25 | 0.28 | 0.72 | 0.86 | 0.50 |
| 0.30 | 0.46 | 0.83 | 0.76 | 0.16 |
| 0.35 | 0.62 | 0.87 | 0.51 | 0.07 |
| 0.40 | 0.73 | 0.89 | 0.32 | 0.08 |
| 0.45 | 0.79 | 0.88 | 0.33 | 0.14 |
| 0.50 | 0.83 | 0.87 | 0.52 | 0.16 |
| 0.55 | 0.85 | 0.85 | 0.73 | 0.14 |
| 0.60 | 0.85 | 0.83 | 0.83 | 0.08 |
| 0.65 | 0.84 | 0.80 | 0.86 | 0.06 |
| 0.70 | 0.81 | 0.75 | 0.86 | 0.16 |
| 0.75 | 0.75 | 0.67 | 0.82 | 0.51 |

| Pair | Mean ELF where the density is least |
| --- | --- |
| Si–O | 0.76 |
| Si–Se | 0.90 |
| Zr–Se | 0.36 |
| Zr–Zr | 0.16 |

Only the outer shell of Si counts in this ELF, which raises it beside that element even where a bond is ionic. A high value there doesn't show covalent bonding.

Its maxima above 0.6 that lie over 0.45 Å from every nucleus mark bonding pairs, lone pairs, or the closed outer shell of an anion or a cation. One this close to a heavy atom can lie inside its core. In a void with almost no density the function is unreliable. Those over 0.5 Å beyond the nearest atom's covalent radius aren't listed. This is the highest beside each site.

| Nearest site | ELF | Fractional position | Distance (Å) | Next nearest | Its distance (Å) |
| --- | --- | --- | --- | --- | --- |
| Se18 | 0.94 | 0.667 0.917 0.750 | 0.90 | Si4 | 2.74 |
| Se11 | 0.94 | 0.917 0.635 0.493 | 0.94 | Si5 | 2.66 |
| Se10 | 0.94 | 0.125 0.833 0.893 | 0.94 | Si4 | 2.76 |
| Se27 | 0.94 | 0.833 0.021 0.300 | 0.95 | Si7 | 2.72 |
| Se20 | 0.94 | 0.000 0.948 0.057 | 0.89 | Si8 | 2.65 |
| Se2 | 0.94 | 0.917 0.458 0.721 | 0.88 | Si2 | 2.61 |
| Se9 | 0.94 | 0.792 0.406 0.986 | 0.93 | Si1 | 2.70 |
| Se1 | 0.94 | 0.250 0.396 0.121 | 0.96 | Si1 | 2.68 |
| Se13 | 0.94 | 0.000 0.458 0.536 | 0.89 | Si9 | 2.68 |
| Se22 | 0.94 | 0.000 0.698 0.300 | 0.84 | Si3 | 2.67 |
| Se4 | 0.94 | 0.917 0.354 0.814 | 0.95 | Si6 | 2.69 |
| Se19 | 0.94 | 0.208 0.094 0.436 | 0.94 | Si7 | 2.79 |
| Se12 | 0.94 | 0.292 0.792 0.579 | 0.91 | Si5 | 2.72 |
| Se14 | 0.94 | 0.583 0.062 0.750 | 0.87 | Si6 | 2.87 |
| Se23 | 0.94 | 0.667 0.208 0.414 | 0.88 | Si9 | 2.92 |
| Se5 | 0.94 | 0.667 0.531 0.136 | 0.82 | Si3 | 2.77 |
| Se21 | 0.94 | 0.375 0.042 0.186 | 0.93 | Si8 | 2.79 |
| Se3 | 0.94 | 0.333 0.479 0.864 | 0.88 | Si2 | 2.70 |
| Se6 | 0.93 | 0.458 0.854 0.179 | 0.88 | Si3 | 2.79 |
| Se15 | 0.93 | 0.458 0.375 0.657 | 0.89 | Si6 | 2.80 |
| Se24 | 0.93 | 0.542 0.542 0.386 | 0.81 | Si9 | 2.81 |
| Si8 | 0.91 | 0.250 0.052 0.050 | 0.84 | Se20 | 1.46 |
| Se25 | 0.91 | 0.250 0.156 0.307 | 0.83 | Zr5 | 3.17 |
| Si7 | 0.91 | 0.542 0.938 0.350 | 0.89 | Se27 | 1.42 |
| Si2 | 0.91 | 0.542 0.552 0.743 | 0.86 | Se2 | 1.44 |
| Si1 | 0.91 | 0.542 0.302 0.007 | 0.92 | Se9 | 1.39 |
| Se7 | 0.91 | 0.208 0.521 0.007 | 0.91 | Zr1 | 3.13 |
| Si4 | 0.91 | 0.000 0.812 0.757 | 0.96 | Se18 | 1.34 |
| Si5 | 0.91 | 0.625 0.729 0.457 | 0.94 | Se11 | 1.37 |
| Se8 | 0.91 | 0.583 0.833 0.993 | 0.83 | Zr2 | 3.14 |
| Se16 | 0.91 | 0.167 0.958 0.657 | 0.84 | Se18 | 2.86 |
| Se26 | 0.91 | 0.667 0.448 0.221 | 0.90 | Se5 | 2.82 |
| Se17 | 0.91 | 0.625 0.198 0.521 | 0.83 | Se23 | 2.74 |
| Si3 | 0.90 | 0.333 0.667 0.236 | 0.92 | Se22 | 1.40 |
| Si6 | 0.90 | 0.667 0.271 0.779 | 0.91 | Se4 | 1.40 |
| Si9 | 0.90 | 0.750 0.396 0.486 | 0.91 | Se13 | 1.41 |
| Zr2 | 0.89 | 0.125 0.688 0.064 | 0.61 | Se7 | 2.20 |
| Zr6 | 0.89 | 0.042 0.354 0.350 | 0.59 | Se23 | 2.27 |
| Zr4 | 0.89 | 0.958 0.177 0.657 | 0.62 | Se14 | 2.27 |
| Zr5 | 0.89 | 0.750 0.260 0.207 | 0.57 | Se26 | 2.24 |
| Zr1 | 0.88 | 0.667 0.677 0.936 | 0.61 | Se8 | 2.22 |
| Zr3 | 0.88 | 0.750 0.010 0.543 | 0.57 | Se17 | 2.26 |
| O1 | 0.87 | 0.417 0.167 0.000 | 0.60 | Si8 | 1.84 |
| O3 | 0.87 | 0.417 0.812 0.379 | 0.59 | Si7 | 1.84 |
| O2 | 0.87 | 0.292 0.688 0.721 | 0.57 | Si2 | 1.85 |

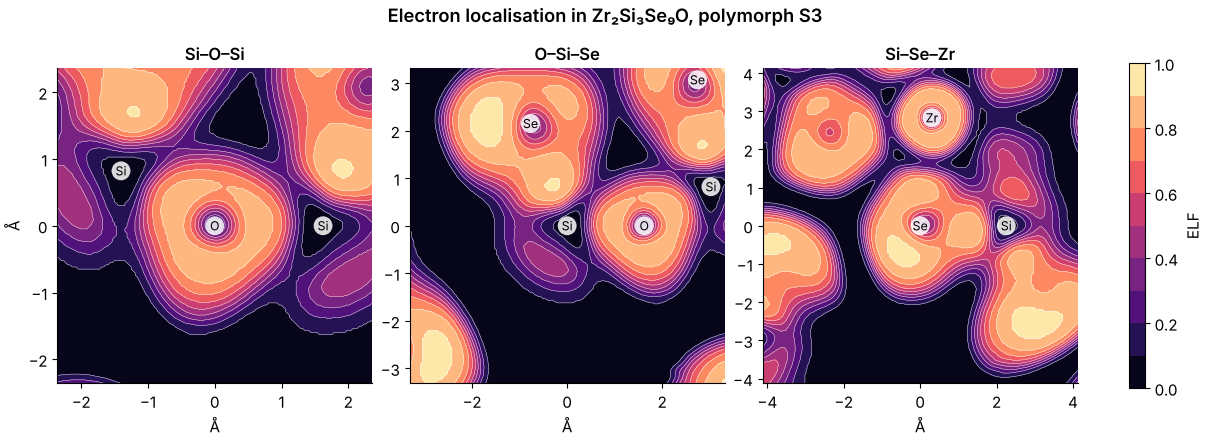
The electron localisation function of the valence electrons in planes through Si–O–Si, O–Si–Se and Si–Se–Zr. Atoms within 0.35 Å of a plane are labelled, and values inside their cores mean nothing. Any specks or ragged edges where the density is low are numerical noise.

VASP averages an electron's electrostatic energy in the smooth density over a small sphere round each nucleus. Between atoms of one element, a lower energy tends to bind the core electrons more tightly. It isn't a core level, which also feels exchange and correlation, and the true shape of the atom's own shells inside its sphere. So calculated core levels can split by more or less. These are VASP's values in eV, with the atoms in order of atomic number.

```
 average (electrostatic) potential at core
       1-122.8314       2-122.7102       3-122.7826       4 -90.7884       5 -90.7734
       6 -90.5593       7 -90.6397       8 -90.7798       9 -90.4731      10 -90.7766
      11 -90.8579      12 -90.6138      13 -59.4074      14 -59.6225      15 -59.5425
      16 -59.5873      17 -59.3540      18 -59.4583      19 -58.9608      20 -58.9071
      21 -59.6144      22 -59.3426      23 -59.6572      24 -59.5274      25 -59.7995
      26 -59.2779      27 -59.4444      28 -58.9998      29 -58.8826      30 -59.4932
      31 -59.3786      32 -59.7336      33 -59.5925      34 -59.7127      35 -59.4005
      36 -59.5354      37 -59.0379      38 -58.9542      39 -59.5916      40-112.0448
      41-111.9158      42-112.0284      43-111.8573      44-112.1036      45-111.9161
```

| Site | Energy at the core (eV) | Below the element's mean (eV) | Madelung potential of the Bader charges (V) | Of the nominal charges (V) |
| --- | --- | --- | --- | --- |
| Zr1 | -112.045 | +0.07 | -13.66 | -28.20 |
| Zr2 | -111.916 | -0.06 | -12.89 | -27.06 |
| Zr3 | -112.028 | +0.05 | -13.39 | -27.15 |
| Zr4 | -111.857 | -0.12 | -13.17 | -27.10 |
| Zr5 | -112.104 | +0.13 | -13.16 | -27.41 |
| Zr6 | -111.916 | -0.06 | -12.70 | -26.51 |
| Si1 | -90.788 | +0.09 | -22.03 | -34.36 |
| Si2 | -90.773 | +0.08 | -21.61 | -32.83 |
| Si3 | -90.559 | -0.14 | -14.92 | -29.00 |
| Si4 | -90.640 | -0.06 | -22.09 | -34.04 |
| Si5 | -90.780 | +0.08 | -21.51 | -32.23 |
| Si6 | -90.473 | -0.22 | -15.43 | -30.08 |
| Si7 | -90.777 | +0.08 | -21.48 | -32.82 |
| Si8 | -90.858 | +0.16 | -21.57 | -33.46 |
| Si9 | -90.614 | -0.08 | -15.73 | -30.90 |
| Se1 | -59.407 | +0.01 | +11.95 | +21.53 |
| Se2 | -59.623 | +0.22 | +10.55 | +19.33 |
| Se3 | -59.542 | +0.14 | +11.92 | +22.13 |
| Se4 | -59.587 | +0.19 | +10.01 | +19.75 |
| Se5 | -59.354 | -0.05 | +10.50 | +20.30 |
| Se6 | -59.458 | +0.06 | +11.28 | +22.27 |
| Se7 | -58.961 | -0.44 | +8.23 | +16.50 |
| Se8 | -58.907 | -0.49 | +8.33 | +16.90 |
| Se9 | -59.614 | +0.21 | +9.74 | +16.82 |
| Se10 | -59.343 | -0.06 | +11.82 | +21.67 |
| Se11 | -59.657 | +0.26 | +10.44 | +19.53 |
| Se12 | -59.527 | +0.13 | +12.45 | +24.12 |
| Se13 | -59.800 | +0.40 | +9.27 | +18.55 |
| Se14 | -59.278 | -0.12 | +10.25 | +20.15 |
| Se15 | -59.444 | +0.04 | +10.41 | +20.68 |
| Se16 | -59.000 | -0.40 | +7.86 | +16.74 |
| Se17 | -58.883 | -0.52 | +9.24 | +19.00 |
| Se18 | -59.493 | +0.09 | +9.57 | +16.94 |
| Se19 | -59.379 | -0.02 | +11.95 | +22.13 |
| Se20 | -59.734 | +0.33 | +10.23 | +18.16 |
| Se21 | -59.593 | +0.19 | +12.15 | +22.38 |
| Se22 | -59.713 | +0.31 | +10.19 | +21.12 |
| Se23 | -59.401 | 0.00 | +10.33 | +20.16 |
| Se24 | -59.535 | +0.13 | +10.47 | +21.15 |
| Se25 | -59.038 | -0.36 | +8.84 | +17.78 |
| Se26 | -58.954 | -0.45 | +9.37 | +19.08 |
| Se27 | -59.592 | +0.19 | +10.42 | +18.78 |
| O1 | -122.831 | +0.06 | +26.95 | +41.06 |
| O2 | -122.710 | -0.06 | +27.04 | +41.53 |
| O3 | -122.783 | +0.01 | +27.17 | +42.37 |

The Madelung potentials are Ewald sums over point charges at the other nuclei. A higher one binds electrons more tightly, but it leaves out the atom's own charge and the shapes of its neighbours, so it need not follow small shifts. Their energy, E = ½ Σ qV, is -10.92 eV per atom with the Bader charges and -34.78 with the nominal ones.

## Thermal expansion and heat capacity of polymorph S3

The phonons here are calculated in the learned interatomic potential that was used for the structure search.

A harmonic crystal doesn't expand. A real one does because its frequencies change with strain, so that straining it can lower the phonons' free energy at the cost of some elastic energy. Two routes are taken. The first expands to first order about the static structure, which gives every direction. The second finds the least of the free energy over several volumes, which also gives the bulk modulus against temperature, but it keeps the static shape of the cell at each volume. Neither includes the change of frequency that the phonons' own amplitudes bring.

### Polymorph S3

The structure (P1, 45 atoms) was taken from DFT and relaxed again in the learned potential, since phonons need a structure at rest in the forces that are used. Its volume went from 26.464 to 25.895 Å³ per atom, a change of −2.1%, and the furthest that an atom moved within the cell was 0.069 Å. The conventional cell is then a = 3.540, b = 15.057 and c = 22.103 Å, with α = 91.7°, β = 94.6° and γ = 96.8°.

The force constants come from moving each of the 45 atoms of the primitive cell by ±0.02 Å along three axes, in a supercell of 1260 atoms. On a mesh of 22×6×4 wave vectors, which avoids Γ, the frequencies reach 33.30 THz and average 6.87 THz. The lowest is 0.09 THz, so none is imaginary.

The mesh's modes are spread as follows, per atom of the crystal. Each mode is divided among the elements by their shares of its kinetic energy.

| Frequency (THz) | All | O | Si | Se | Zr |
| --- | --- | --- | --- | --- | --- |
| 0.00 to 1.11 | 0.0726 | 0.0012 | 0.0064 | 0.0539 | 0.0111 |
| 1.11 to 2.22 | 0.2877 | 0.0081 | 0.0153 | 0.2314 | 0.0330 |
| 2.22 to 3.33 | 0.4131 | 0.0107 | 0.0295 | 0.2995 | 0.0734 |
| 3.33 to 4.44 | 0.4257 | 0.0086 | 0.0292 | 0.3517 | 0.0362 |
| 4.44 to 5.55 | 0.4695 | 0.0047 | 0.0187 | 0.4070 | 0.0392 |
| 5.55 to 6.66 | 0.2728 | 0.0157 | 0.0037 | 0.1719 | 0.0815 |
| 6.66 to 7.77 | 0.2709 | 0.0328 | 0.0023 | 0.1498 | 0.0860 |
| 7.77 to 8.88 | 0.0664 | 0.0083 | 0.0018 | 0.0194 | 0.0369 |
| 8.88 to 9.99 | 0.1212 | 0.0414 | 0.0374 | 0.0421 | 0.0003 |
| 9.99 to 11.10 | 0.0101 | 0.0000 | 0.0079 | 0.0022 | 0.0000 |
| 11.10 to 12.21 | 0.0741 | 0.0004 | 0.0588 | 0.0146 | 0.0003 |
| 12.21 to 13.32 | 0.1944 | 0.0020 | 0.1574 | 0.0333 | 0.0017 |
| 13.32 to 14.43 | 0.1309 | 0.0025 | 0.1133 | 0.0149 | 0.0003 |
| 14.43 to 15.54 | 0.0491 | 0.0017 | 0.0408 | 0.0064 | 0.0002 |
| 15.54 to 16.65 | 0.0081 | 0.0001 | 0.0068 | 0.0011 | 0.0000 |
| 18.87 to 19.98 | 0.0020 | 0.0003 | 0.0017 | 0.0000 | 0.0000 |
| 19.98 to 21.09 | 0.0646 | 0.0087 | 0.0552 | 0.0007 | 0.0000 |
| 31.08 to 32.19 | 0.0444 | 0.0354 | 0.0090 | 0.0000 | 0.0000 |
| 32.19 to 33.30 | 0.0222 | 0.0174 | 0.0048 | 0.0000 | 0.0000 |

#### Heat capacity and entropy

With x = hν/kT, a mode adds k·x²eˣ/(eˣ − 1)² to the heat capacity, k[x/(eˣ − 1) − ln(1 − e⁻ˣ)] to the entropy, and hν/2 + kT ln(1 − e⁻ˣ) to the free energy. These are averaged over the mesh, and given per atom. The mean square frequency is 79.20 THz², which corresponds to a Debye temperature of (h/k)·√(5⟨ν²⟩/3) = 551 K.

| T (K) | Free energy (meV) | Energy (meV) | Entropy (k) | Cv (k) | Cv (J/(g K)) |
| --- | --- | --- | --- | --- | --- |
| 0 | 42.61 | 42.61 | 0.0000 | 0.0000 | 0.0000 |
| 30 | 42.46 | 42.93 | 0.1803 | 0.3651 | 0.0458 |
| 40 | 42.25 | 43.34 | 0.3158 | 0.5898 | 0.0740 |
| 50 | 41.91 | 43.95 | 0.4717 | 0.8137 | 0.1022 |
| 75 | 40.44 | 46.24 | 0.8970 | 1.2944 | 0.1625 |
| 100 | 38.05 | 49.43 | 1.3206 | 1.6488 | 0.2070 |
| 125 | 34.77 | 53.28 | 1.7179 | 1.9093 | 0.2397 |
| 150 | 30.67 | 57.61 | 2.0841 | 2.1046 | 0.2642 |
| 200 | 20.26 | 67.30 | 2.7290 | 2.3697 | 0.2975 |
| 250 | 7.29 | 77.89 | 3.2769 | 2.5346 | 0.3182 |
| 300 | −7.87 | 89.06 | 3.7493 | 2.6435 | 0.3319 |
| 350 | −24.93 | 100.62 | 4.1628 | 2.7189 | 0.3413 |
| 400 | −43.67 | 112.46 | 4.5296 | 2.7733 | 0.3482 |
| 450 | −63.91 | 124.50 | 4.8586 | 2.8136 | 0.3532 |
| 500 | −85.50 | 136.69 | 5.1567 | 2.8443 | 0.3571 |
| 600 | −132.25 | 161.40 | 5.6794 | 2.8871 | 0.3624 |
| 700 | −183.16 | 186.41 | 6.1267 | 2.9147 | 0.3659 |
| 800 | −237.68 | 211.61 | 6.5172 | 2.9334 | 0.3683 |
| 900 | −295.36 | 236.95 | 6.8635 | 2.9466 | 0.3699 |
| 1000 | −355.87 | 262.38 | 7.1745 | 2.9563 | 0.3711 |

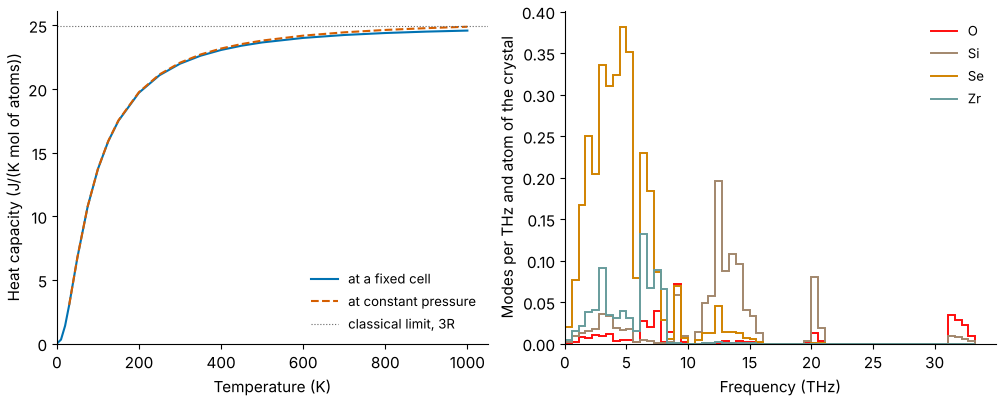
The lattice's heat capacity in S3 (left), and the density of the phonons from which it comes, divided among the elements by their shares of each mode's kinetic energy (right).

#### Stiffness

The cell was strained by ±0.6% in each of the six Voigt directions, with shears as engineering strains, and its atoms were relaxed each time. x, y and z are the Cartesian axes in which the conventional cell's unit vectors are a = (−1.000, 0.000, 0.000), b = (0.118, −0.993, 0.002), c = (0.080, 0.041, 0.996). Stresses are in GPa, and positive in tension.

| Strain | xx | yy | zz | yz | xz | xy | Energy (meV/atom) | Largest shift (Å) |
| --- | --- | --- | --- | --- | --- | --- | --- | --- |
| +xx | 0.800 | 0.042 | 0.039 | 0.004 | 0.000 | 0.000 | 0.393 | 0.026 |
| −xx | −0.825 | −0.043 | −0.041 | −0.003 | 0.000 | 0.000 | 0.401 | 0.024 |
| +yy | 0.040 | 0.122 | 0.042 | 0.001 | 0.000 | 0.000 | 0.060 | 0.052 |
| −yy | −0.045 | −0.137 | −0.046 | 0.000 | 0.000 | 0.000 | 0.068 | 0.055 |
| +zz | 0.037 | 0.041 | 0.132 | 0.007 | 0.000 | 0.000 | 0.065 | 0.050 |
| −zz | −0.043 | −0.047 | −0.149 | −0.008 | 0.000 | 0.000 | 0.071 | 0.053 |
| +yz | 0.003 | −0.001 | 0.007 | 0.023 | 0.000 | 0.000 | 0.014 | 0.052 |
| −yz | −0.004 | 0.000 | −0.007 | −0.020 | 0.000 | 0.000 | 0.010 | 0.054 |
| +xz | 0.001 | −0.002 | 0.000 | 0.000 | 0.037 | −0.001 | 0.021 | 0.044 |
| −xz | 0.001 | −0.002 | 0.000 | 0.000 | −0.037 | 0.001 | 0.021 | 0.044 |
| +xy | 0.000 | −0.003 | −0.001 | 0.000 | 0.000 | 0.057 | 0.031 | 0.023 |
| −xy | 0.000 | −0.002 | −0.001 | 0.000 | 0.000 | −0.057 | 0.031 | 0.023 |

Each column of the stiffness is the difference between two such stresses over 0.012. So C₁₁ = (0.800 − (−0.825))/0.012 = 135.4 GPa. Making the matrix symmetric and giving it the relaxed structure's symmetry changes no entry by more than 0.1 GPa.

| C (GPa) | xx | yy | zz | yz | xz | xy |
| --- | --- | --- | --- | --- | --- | --- |
| xx | 135.4 | 7.1 | 6.7 | 0.6 | 0.0 | 0.0 |
| yy | 7.1 | 21.6 | 7.4 | 0.0 | 0.0 | 0.0 |
| zz | 6.7 | 7.4 | 23.4 | 1.2 | 0.0 | 0.0 |
| yz | 0.6 | 0.0 | 1.2 | 3.6 | 0.0 | 0.0 |
| xz | 0.0 | 0.0 | 0.0 | 0.0 | 6.2 | −0.1 |
| xy | 0.0 | 0.0 | 0.0 | 0.0 | −0.1 | 9.6 |

Its least eigenvalue is 3.5 GPa, so it resists every strain. Its inverse is the compliance S, and one over the sum of S's upper left nine entries is the static bulk modulus under even pressure, 14.3 GPa.

#### Grüneisen parameters

The force constants were calculated again in each of the twelve strained cells. A mode with eigenvector e and angular frequency ω then has γᵢ = −⟨e|∂D/∂εᵢ|e⟩/(2ω²) = −∂ln ω/∂εᵢ, where D is the dynamical matrix, and its volume parameter is the mean of γ along x, y and z. The optical modes at Γ are these. Each tensor is given the relaxed structure's symmetry, since a supercell can have less. Modes within 0.005 THz share their mean. No separate long-range electric term is added to the phonons, so the splitting of longitudinal from transverse optical modes is missing at Γ and rough near it.

| Mode | THz | Mostly | γ xx | γ yy | γ zz | γ volume |
| --- | --- | --- | --- | --- | --- | --- |
| 4 | 0.36 | Se 76% | 3.78 | 4.63 | 4.88 | 4.43 |
| 5 | 0.42 | Se 76% | 0.54 | −0.54 | −1.68 | −0.56 |
| 6 | 0.53 | Se 72% | −1.27 | 4.21 | 3.63 | 2.19 |
| 7 | 0.59 | Se 71% | −0.20 | 6.94 | −0.06 | 2.23 |
| 8 | 0.69 | Se 73% | 2.58 | 3.91 | 6.09 | 4.20 |
| 9 | 0.74 | Se 80% | 2.29 | 8.27 | 0.56 | 3.71 |
| 10 | 0.84 | Se 74% | 1.71 | 2.19 | 5.30 | 3.06 |
| 11 | 0.96 | Se 72% | 1.39 | 5.06 | 0.32 | 2.26 |
| 12 | 1.02 | Se 64% | −8.91 | 2.30 | 1.86 | −1.59 |
| 13 | 1.09 | Se 79% | 0.98 | 1.66 | 2.50 | 1.71 |
| 14 | 1.13 | Se 66% | −9.52 | 1.98 | 2.30 | −1.75 |
| 15 | 1.16 | Se 69% | −0.90 | 3.13 | 2.20 | 1.48 |
| 16 | 1.16 | Se 77% | −0.90 | 3.13 | 2.20 | 1.48 |
| 17 | 1.24 | Se 86% | 1.32 | 3.44 | 0.66 | 1.81 |
| 18 | 1.43 | Se 84% | 1.01 | 4.07 | 1.05 | 2.04 |
| 19 | 1.76 | Se 79% | 0.30 | −0.06 | 0.47 | 0.24 |
| 20 | 1.86 | Se 78% | 0.40 | 0.34 | 0.88 | 0.54 |
| 21 | 1.91 | Se 70% | −8.50 | 0.65 | 1.73 | −2.04 |
| 22 | 1.95 | Se 67% | −4.50 | 1.49 | 0.98 | −0.68 |
| 23 | 1.99 | Se 76% | 0.33 | 1.01 | 1.28 | 0.87 |
| 24 | 2.02 | Se 78% | −1.36 | 0.86 | 0.82 | 0.11 |
| 25 | 2.02 | Se 77% | −1.36 | 0.86 | 0.82 | 0.11 |
| 26 | 2.05 | Se 77% | −3.80 | 1.14 | 1.08 | −0.52 |
| 27 | 2.07 | Se 84% | −2.61 | 0.40 | 0.35 | −0.62 |
| 28 | 2.09 | Se 80% | 0.46 | 0.95 | 1.04 | 0.82 |
| 29 | 2.13 | Se 87% | −2.84 | 0.88 | 1.09 | −0.29 |
| 30 | 2.19 | Se 76% | 0.34 | 0.96 | 1.45 | 0.91 |
| 31 | 2.32 | Se 85% | −1.27 | 1.33 | 0.77 | 0.28 |
| 32 | 2.35 | Se 85% | −2.56 | 1.07 | 1.35 | −0.05 |
| 33 | 2.41 | Se 86% | −2.93 | 0.86 | 1.55 | −0.17 |
| 34 | 2.69 | Se 77% | −0.57 | −0.05 | −0.20 | −0.27 |
| 35 | 2.73 | Se 86% | 0.07 | −0.06 | 0.43 | 0.15 |
| 36 | 2.76 | Se 86% | −0.01 | −0.22 | 0.20 | −0.01 |
| 37 | 2.78 | Se 74% | −0.35 | 0.26 | 0.34 | 0.08 |
| 38 | 2.79 | Se 75% | −0.35 | 0.37 | 0.14 | 0.05 |
| 39 | 2.81 | Se 85% | 0.04 | −0.02 | 0.37 | 0.13 |
| 40 | 2.95 | Se 73% | 0.05 | 0.31 | −0.02 | 0.11 |
| 41 | 3.01 | Se 75% | 0.21 | 0.26 | 0.49 | 0.32 |
| 42 | 3.04 | Se 72% | −3.83 | 0.17 | 0.24 | −1.14 |
| 43 | 3.04 | Se 72% | −3.69 | 0.36 | 0.26 | −1.02 |
| 44 | 3.05 | Se 76% | 0.33 | 0.35 | 0.54 | 0.40 |
| 45 | 3.16 | Se 73% | 0.15 | 0.04 | 0.15 | 0.11 |
| 46 | 3.18 | Se 73% | 0.29 | 0.11 | 0.09 | 0.16 |
| 47 | 3.20 | Se 76% | −2.90 | 0.67 | 0.83 | −0.47 |
| 48 | 3.24 | Se 74% | 0.36 | 0.67 | 0.36 | 0.47 |
| 49 | 3.45 | Se 83% | 0.46 | 0.14 | 0.29 | 0.30 |
| 50 | 3.51 | Se 83% | 0.48 | 0.26 | 0.14 | 0.29 |
| 51 | 3.57 | Se 82% | 0.45 | 0.43 | 0.65 | 0.51 |
| 52 | 3.75 | Se 98% | −0.44 | 0.19 | 0.32 | 0.03 |
| 53 | 3.76 | Se 77% | 0.22 | −0.08 | 0.17 | 0.10 |
| 54 | 3.77 | Se 98% | −0.32 | 0.03 | 0.19 | −0.03 |
| 55 | 3.78 | Se 79% | −0.32 | 0.03 | 0.19 | −0.03 |
| 56 | 3.83 | Se 98% | −0.22 | 0.30 | 0.50 | 0.19 |
| 57 | 3.86 | Se 78% | 0.32 | 0.38 | 0.34 | 0.35 |
| 58 | 4.06 | Se 99% | −1.02 | 0.29 | 0.26 | −0.16 |
| 59 | 4.09 | Se 99% | −0.10 | 0.39 | 0.22 | 0.17 |
| 60 | 4.10 | Se 84% | −0.10 | 0.39 | 0.22 | 0.17 |
| 61 | 4.14 | Se 83% | 0.44 | 0.13 | 0.30 | 0.29 |
| 62 | 4.16 | Se 99% | −1.15 | 0.48 | 0.89 | 0.07 |
| 63 | 4.17 | Se 81% | 0.39 | 0.16 | 0.42 | 0.32 |
| 64 | 4.61 | Se 81% | 0.13 | 0.11 | 0.09 | 0.11 |
| 65 | 4.62 | Se 59% | −0.14 | 0.32 | 0.16 | 0.11 |
| 66 | 4.62 | Se 76% | −0.14 | 0.32 | 0.16 | 0.11 |
| 67 | 4.65 | Se 84% | 0.21 | 0.27 | 0.28 | 0.25 |
| 68 | 4.77 | Se 54% | −0.56 | 0.67 | 0.44 | 0.19 |
| 69 | 4.78 | Se 97% | 0.27 | 0.34 | −0.03 | 0.19 |
| 70 | 4.82 | Zr 51% | −1.01 | 0.42 | 1.12 | 0.18 |
| 71 | 4.83 | Se 97% | 0.46 | 0.49 | 0.00 | 0.31 |
| 72 | 4.89 | Se 96% | 0.56 | 0.32 | 0.31 | 0.39 |
| 73 | 5.07 | Se 90% | 0.54 | 0.04 | 0.23 | 0.27 |
| 74 | 5.09 | Se 91% | 0.21 | 0.20 | 0.16 | 0.19 |
| 75 | 5.13 | Zr 52% | −1.29 | 0.32 | 0.25 | −0.24 |
| 76 | 5.18 | Se 91% | 0.27 | 0.26 | 0.53 | 0.35 |
| 77 | 5.26 | Zr 53% | −1.59 | 0.47 | 0.33 | −0.26 |
| 78 | 5.41 | Zr 53% | −1.20 | 0.53 | 0.91 | 0.08 |
| 79 | 5.65 | Se 95% | 0.71 | 0.17 | 0.14 | 0.34 |
| 80 | 5.69 | Se 96% | 0.75 | 0.16 | 0.20 | 0.37 |
| 81 | 5.74 | Se 95% | 0.82 | 0.26 | 0.46 | 0.52 |
| 82 | 6.26 | Se 88% | 0.84 | 0.05 | 0.11 | 0.33 |
| 83 | 6.27 | Se 89% | 0.79 | 0.08 | 0.11 | 0.33 |
| 84 | 6.30 | Se 89% | 0.76 | 0.05 | 0.11 | 0.31 |
| 85 | 6.32 | O 84% | −0.79 | −0.20 | −0.15 | −0.38 |
| 86 | 6.37 | O 83% | −0.75 | −0.21 | −0.01 | −0.32 |
| 87 | 6.41 | O 82% | −0.63 | −0.02 | 0.14 | −0.17 |
| 88 | 6.70 | Zr 55% | 0.71 | −0.09 | 0.19 | 0.27 |
| 89 | 6.85 | Zr 54% | 0.72 | 0.31 | 0.07 | 0.37 |
| 90 | 6.92 | Zr 53% | 0.80 | 0.20 | 0.55 | 0.51 |
| 91 | 7.06 | Se 91% | 0.34 | 0.04 | 0.09 | 0.16 |
| 92 | 7.08 | Se 84% | 0.51 | 0.04 | 0.09 | 0.21 |
| 93 | 7.14 | Se 86% | 0.34 | 0.19 | 0.27 | 0.27 |
| 94 | 7.19 | Se 58% | 0.30 | 0.13 | 0.09 | 0.18 |
| 95 | 7.23 | Se 53% | 0.10 | 0.11 | −0.03 | 0.06 |
| 96 | 7.34 | Se 52% | 0.38 | 0.20 | 0.41 | 0.33 |
| 97 | 7.56 | Zr 56% | 0.27 | 0.14 | 0.10 | 0.17 |
| 98 | 7.62 | Zr 57% | −0.09 | 0.08 | 0.04 | 0.01 |
| 99 | 7.69 | Zr 58% | −0.03 | 0.16 | 0.35 | 0.16 |
| 100 | 7.82 | Zr 54% | 0.74 | 0.03 | 0.19 | 0.32 |
| 101 | 7.92 | Zr 55% | 0.46 | 0.05 | 0.20 | 0.24 |
| 102 | 7.99 | Zr 52% | 0.54 | 0.08 | 0.21 | 0.28 |
| 103 | 9.01 | O 59% | −0.01 | −0.12 | 0.01 | −0.04 |
| 104 | 9.04 | O 58% | 0.05 | 0.03 | 0.05 | 0.04 |
| 105 | 9.10 | O 59% | 0.04 | −0.04 | 0.11 | 0.03 |
| 106 | 9.45 | Si 48% | 0.63 | −0.01 | 0.14 | 0.26 |
| 107 | 9.51 | Si 47% | 0.70 | 0.10 | 0.23 | 0.34 |
| 108 | 9.53 | Si 49% | 0.71 | 0.01 | 0.32 | 0.35 |
| 109 | 10.82 | Si 78% | 1.66 | −0.06 | 0.08 | 0.56 |
| 110 | 10.86 | Si 78% | 1.68 | 0.01 | 0.08 | 0.59 |
| 111 | 10.93 | Si 78% | 1.64 | 0.00 | 0.23 | 0.62 |
| 112 | 11.25 | Si 78% | 1.53 | −0.05 | −0.07 | 0.47 |
| 113 | 11.29 | Si 78% | 1.64 | 0.14 | 0.13 | 0.64 |
| 114 | 11.37 | Si 78% | 1.58 | 0.16 | 0.11 | 0.62 |
| 115 | 11.37 | Si 77% | 1.58 | 0.16 | 0.11 | 0.62 |
| 116 | 11.43 | Si 78% | 1.53 | 0.22 | 0.03 | 0.59 |
| 117 | 11.44 | Si 77% | 1.59 | 0.21 | 0.24 | 0.68 |
| 118 | 12.53 | Si 75% | −0.01 | 0.00 | 0.20 | 0.06 |
| 119 | 12.55 | Si 75% | −0.04 | 0.02 | 0.19 | 0.06 |
| 120 | 12.58 | Si 75% | 0.03 | 0.02 | 0.19 | 0.08 |
| 121 | 14.48 | Si 84% | 0.70 | 0.04 | 0.01 | 0.25 |
| 122 | 14.52 | Si 84% | 0.64 | 0.08 | 0.01 | 0.25 |
| 123 | 14.58 | Si 84% | 0.72 | 0.09 | 0.05 | 0.29 |
| 124 | 15.15 | Si 81% | 0.57 | 0.00 | −0.02 | 0.18 |
| 125 | 15.32 | Si 82% | 0.49 | 0.00 | 0.01 | 0.17 |
| 126 | 15.46 | Si 82% | 0.33 | 0.03 | 0.02 | 0.13 |
| 127 | 15.59 | Si 84% | 0.57 | −0.05 | 0.06 | 0.19 |
| 128 | 15.70 | Si 84% | 0.39 | −0.04 | 0.05 | 0.13 |
| 129 | 15.82 | Si 85% | 0.51 | 0.05 | 0.15 | 0.24 |
| 130 | 20.52 | Si 86% | 0.17 | 0.02 | −0.10 | 0.03 |
| 131 | 20.65 | Si 86% | 0.24 | 0.13 | 0.13 | 0.17 |
| 132 | 20.70 | Si 87% | 0.21 | 0.10 | 0.09 | 0.13 |
| 133 | 32.55 | O 78% | 0.16 | 0.10 | −0.13 | 0.04 |
| 134 | 32.69 | O 78% | 0.11 | 0.01 | −0.18 | −0.02 |
| 135 | 33.14 | O 78% | 0.19 | 0.21 | 0.01 | 0.14 |

Over the whole mesh, with the branches numbered by frequency at each wave vector:

| Branch | Range (THz) | Mean γ | Its standard deviation | Heat capacity at 300 K (k) | Mostly |
| --- | --- | --- | --- | --- | --- |
| 1 | 0.09 to 1.47 | 0.37 | 1.64 | 0.994 | Se 80% |
| 2 | 0.16 to 1.60 | 1.08 | 1.27 | 0.997 | Se 80% |
| 3 | 0.34 to 1.65 | 0.86 | 0.74 | 0.997 | Se 79% |
| 4 | 0.38 to 2.00 | 0.36 | 0.92 | 0.996 | Se 83% |
| 5 | 0.43 to 2.05 | 0.69 | 1.20 | 0.995 | Se 83% |
| 6 | 0.51 to 2.18 | 0.93 | 0.98 | 0.995 | Se 83% |
| 7 | 0.60 to 2.23 | 0.87 | 1.01 | 0.994 | Se 82% |
| 8 | 0.66 to 2.24 | 0.91 | 0.93 | 0.994 | Se 83% |
| 9 | 0.70 to 2.34 | 0.94 | 1.06 | 0.994 | Se 81% |
| 10 | 0.82 to 2.52 | 0.62 | 0.86 | 0.993 | Se 77% |
| 11 | 0.90 to 2.55 | 0.62 | 0.86 | 0.992 | Se 78% |
| 12 | 1.01 to 2.59 | 0.61 | 0.77 | 0.992 | Se 77% |
| 13 | 1.08 to 2.75 | 0.35 | 0.44 | 0.991 | Se 74% |
| 14 | 1.14 to 2.80 | 0.37 | 0.48 | 0.991 | Se 75% |
| 15 | 1.16 to 2.84 | 0.52 | 0.44 | 0.990 | Se 75% |
| 16 | 1.23 to 2.86 | 0.30 | 0.29 | 0.989 | Se 73% |
| 17 | 1.26 to 2.90 | 0.31 | 0.21 | 0.989 | Se 70% |
| 18 | 1.35 to 2.91 | 0.56 | 0.36 | 0.988 | Se 70% |
| 19 | 1.73 to 2.99 | 0.24 | 0.13 | 0.987 | Se 70% |
| 20 | 1.83 to 2.99 | 0.37 | 0.15 | 0.987 | Se 69% |
| 21 | 1.95 to 3.00 | 0.44 | 0.27 | 0.986 | Se 68% |
| 22 | 1.97 to 3.01 | 0.30 | 0.27 | 0.985 | Se 65% |
| 23 | 2.00 to 3.05 | 0.34 | 0.32 | 0.985 | Se 66% |
| 24 | 2.02 to 3.06 | 0.42 | 0.27 | 0.984 | Se 66% |
| 25 | 2.04 to 3.12 | 0.25 | 0.29 | 0.983 | Se 71% |
| 26 | 2.06 to 3.15 | 0.30 | 0.29 | 0.983 | Se 71% |
| 27 | 2.12 to 3.21 | 0.41 | 0.31 | 0.982 | Se 74% |
| 28 | 2.14 to 3.39 | 0.24 | 0.27 | 0.981 | Se 77% |
| 29 | 2.17 to 3.42 | 0.35 | 0.14 | 0.980 | Se 77% |
| 30 | 2.23 to 3.43 | 0.42 | 0.15 | 0.980 | Se 77% |
| 31 | 2.37 to 3.45 | 0.29 | 0.10 | 0.979 | Se 77% |
| 32 | 2.39 to 3.48 | 0.29 | 0.15 | 0.979 | Se 77% |
| 33 | 2.45 to 3.49 | 0.34 | 0.18 | 0.979 | Se 77% |
| 34 | 2.69 to 3.56 | 0.31 | 0.14 | 0.977 | Se 76% |
| 35 | 2.74 to 3.59 | 0.35 | 0.15 | 0.977 | Se 76% |
| 36 | 2.75 to 3.62 | 0.42 | 0.15 | 0.977 | Se 77% |
| 37 | 2.77 to 4.04 | 0.29 | 0.17 | 0.973 | Se 84% |
| 38 | 2.82 to 4.09 | 0.30 | 0.15 | 0.973 | Se 83% |
| 39 | 2.84 to 4.16 | 0.33 | 0.14 | 0.972 | Se 84% |
| 40 | 2.93 to 4.18 | 0.40 | 0.14 | 0.971 | Se 79% |
| 41 | 2.99 to 4.21 | 0.42 | 0.13 | 0.971 | Se 79% |
| 42 | 3.04 to 4.22 | 0.46 | 0.13 | 0.971 | Se 79% |
| 43 | 3.08 to 4.25 | 0.27 | 0.41 | 0.970 | Se 83% |
| 44 | 3.09 to 4.26 | 0.31 | 0.38 | 0.969 | Se 83% |
| 45 | 3.15 to 4.30 | 0.50 | 0.21 | 0.969 | Se 82% |
| 46 | 3.18 to 4.31 | 0.44 | 0.22 | 0.968 | Se 83% |
| 47 | 3.23 to 4.36 | 0.49 | 0.23 | 0.967 | Se 82% |
| 48 | 3.26 to 4.41 | 0.52 | 0.26 | 0.967 | Se 82% |
| 49 | 3.45 to 4.49 | 0.39 | 0.19 | 0.965 | Se 86% |
| 50 | 3.50 to 4.51 | 0.42 | 0.18 | 0.964 | Se 86% |
| 51 | 3.57 to 4.59 | 0.49 | 0.17 | 0.963 | Se 87% |
| 52 | 3.71 to 4.62 | 0.37 | 0.20 | 0.962 | Se 88% |
| 53 | 3.72 to 4.68 | 0.38 | 0.18 | 0.961 | Se 87% |
| 54 | 3.77 to 4.73 | 0.48 | 0.19 | 0.961 | Se 86% |
| 55 | 3.79 to 4.74 | 0.33 | 0.17 | 0.959 | Se 87% |
| 56 | 3.83 to 4.77 | 0.38 | 0.16 | 0.958 | Se 86% |
| 57 | 3.86 to 4.79 | 0.44 | 0.11 | 0.958 | Se 86% |
| 58 | 4.07 to 5.01 | 0.32 | 0.20 | 0.956 | Se 87% |
| 59 | 4.09 to 5.02 | 0.36 | 0.15 | 0.955 | Se 87% |
| 60 | 4.10 to 5.05 | 0.39 | 0.14 | 0.955 | Se 87% |
| 61 | 4.15 to 5.12 | 0.32 | 0.12 | 0.953 | Se 87% |
| 62 | 4.18 to 5.13 | 0.35 | 0.12 | 0.952 | Se 87% |
| 63 | 4.19 to 5.15 | 0.38 | 0.12 | 0.952 | Se 88% |
| 64 | 4.59 to 5.19 | 0.33 | 0.14 | 0.950 | Se 87% |
| 65 | 4.61 to 5.24 | 0.33 | 0.12 | 0.949 | Se 87% |
| 66 | 4.65 to 5.28 | 0.38 | 0.12 | 0.948 | Se 85% |
| 67 | 4.66 to 5.34 | 0.30 | 0.09 | 0.947 | Se 89% |
| 68 | 4.77 to 5.35 | 0.33 | 0.09 | 0.946 | Se 89% |
| 69 | 4.79 to 5.37 | 0.40 | 0.10 | 0.946 | Se 90% |
| 70 | 4.83 to 5.39 | 0.33 | 0.11 | 0.945 | Se 90% |
| 71 | 4.85 to 5.42 | 0.34 | 0.14 | 0.944 | Se 87% |
| 72 | 4.89 to 5.47 | 0.45 | 0.09 | 0.943 | Se 89% |
| 73 | 5.05 to 5.54 | 0.36 | 0.09 | 0.941 | Se 86% |
| 74 | 5.08 to 5.57 | 0.39 | 0.11 | 0.940 | Se 87% |
| 75 | 5.14 to 5.59 | 0.43 | 0.09 | 0.939 | Se 87% |
| 76 | 5.20 to 6.20 | 0.30 | 0.19 | 0.929 | Se 68% |
| 77 | 5.31 to 6.27 | 0.31 | 0.19 | 0.928 | Se 76% |
| 78 | 5.46 to 6.31 | 0.40 | 0.12 | 0.927 | Se 74% |
| 79 | 5.65 to 6.35 | 0.37 | 0.09 | 0.923 | Se 63% |
| 80 | 5.68 to 6.41 | 0.39 | 0.12 | 0.922 | Se 64% |
| 81 | 5.74 to 6.50 | 0.45 | 0.13 | 0.921 | Se 61% |
| 82 | 6.19 to 6.52 | 0.36 | 0.15 | 0.918 | Se 60% |
| 83 | 6.20 to 6.54 | 0.40 | 0.15 | 0.917 | Se 55% |
| 84 | 6.22 to 6.57 | 0.39 | 0.15 | 0.917 | Se 55% |
| 85 | 6.36 to 6.60 | 0.29 | 0.23 | 0.915 | Se 52% |
| 86 | 6.40 to 6.72 | 0.29 | 0.28 | 0.913 | Se 51% |
| 87 | 6.43 to 6.78 | 0.33 | 0.25 | 0.912 | Se 51% |
| 88 | 6.55 to 6.86 | 0.31 | 0.09 | 0.910 | Se 55% |
| 89 | 6.55 to 6.90 | 0.43 | 0.13 | 0.909 | Se 59% |
| 90 | 6.70 to 6.96 | 0.46 | 0.16 | 0.907 | Se 54% |
| 91 | 6.84 to 7.06 | 0.28 | 0.08 | 0.904 | Se 85% |
| 92 | 6.88 to 7.08 | 0.29 | 0.08 | 0.903 | Se 90% |
| 93 | 6.93 to 7.15 | 0.39 | 0.09 | 0.901 | Se 88% |
| 94 | 7.03 to 7.64 | 0.21 | 0.07 | 0.894 | Se 47% |
| 95 | 7.07 to 7.66 | 0.19 | 0.09 | 0.893 | Se 47% |
| 96 | 7.10 to 7.69 | 0.30 | 0.10 | 0.891 | Se 44% |
| 97 | 7.24 to 7.91 | 0.37 | 0.21 | 0.887 | Zr 52% |
| 98 | 7.26 to 7.95 | 0.37 | 0.23 | 0.886 | Zr 53% |
| 99 | 7.28 to 8.02 | 0.46 | 0.19 | 0.885 | Zr 55% |
| 100 | 7.43 to 8.03 | 0.42 | 0.15 | 0.881 | Zr 63% |
| 101 | 7.48 to 8.06 | 0.45 | 0.17 | 0.880 | Zr 62% |
| 102 | 7.50 to 8.08 | 0.43 | 0.19 | 0.879 | Zr 62% |
| 103 | 8.83 to 9.01 | −0.05 | 0.01 | 0.846 | O 60% |
| 104 | 8.87 to 9.04 | 0.04 | 0.00 | 0.845 | O 59% |
| 105 | 8.93 to 9.10 | 0.02 | 0.01 | 0.843 | O 61% |
| 106 | 9.17 to 9.44 | 0.37 | 0.08 | 0.835 | Si 48% |
| 107 | 9.19 to 9.51 | 0.42 | 0.05 | 0.834 | Si 47% |
| 108 | 9.20 to 9.53 | 0.40 | 0.04 | 0.834 | Si 47% |
| 109 | 10.84 to 12.31 | 0.35 | 0.19 | 0.750 | Si 80% |
| 110 | 10.88 to 12.34 | 0.35 | 0.20 | 0.748 | Si 80% |
| 111 | 10.95 to 12.38 | 0.36 | 0.22 | 0.746 | Si 79% |
| 112 | 11.28 to 12.53 | 0.38 | 0.14 | 0.739 | Si 81% |
| 113 | 11.30 to 12.55 | 0.42 | 0.13 | 0.738 | Si 82% |
| 114 | 11.39 to 12.57 | 0.45 | 0.16 | 0.736 | Si 81% |
| 115 | 11.40 to 12.74 | 0.38 | 0.16 | 0.732 | Si 82% |
| 116 | 11.46 to 12.87 | 0.39 | 0.15 | 0.729 | Si 81% |
| 117 | 11.47 to 12.89 | 0.40 | 0.16 | 0.728 | Si 81% |
| 118 | 12.47 to 13.04 | 0.25 | 0.14 | 0.715 | Si 79% |
| 119 | 12.48 to 13.06 | 0.27 | 0.13 | 0.713 | Si 79% |
| 120 | 12.52 to 13.10 | 0.29 | 0.13 | 0.711 | Si 80% |
| 121 | 13.07 to 14.49 | 0.31 | 0.04 | 0.681 | Si 85% |
| 122 | 13.16 to 14.52 | 0.31 | 0.05 | 0.679 | Si 85% |
| 123 | 13.28 to 14.58 | 0.36 | 0.06 | 0.677 | Si 85% |
| 124 | 13.54 to 15.27 | 0.30 | 0.12 | 0.664 | Si 86% |
| 125 | 13.56 to 15.39 | 0.29 | 0.12 | 0.662 | Si 86% |
| 126 | 13.63 to 15.45 | 0.31 | 0.14 | 0.659 | Si 85% |
| 127 | 13.81 to 15.60 | 0.30 | 0.09 | 0.654 | Si 86% |
| 128 | 13.85 to 15.68 | 0.31 | 0.09 | 0.652 | Si 86% |
| 129 | 13.88 to 15.82 | 0.35 | 0.06 | 0.649 | Si 86% |
| 130 | 19.97 to 20.51 | −0.01 | 0.03 | 0.447 | Si 85% |
| 131 | 20.08 to 20.65 | 0.14 | 0.02 | 0.443 | Si 85% |
| 132 | 20.18 to 20.69 | 0.10 | 0.02 | 0.440 | Si 86% |
| 133 | 31.13 to 32.67 | 0.07 | 0.03 | 0.163 | O 79% |
| 134 | 31.19 to 32.78 | −0.02 | 0.00 | 0.162 | O 79% |
| 135 | 31.71 to 33.30 | 0.16 | 0.02 | 0.154 | O 79% |

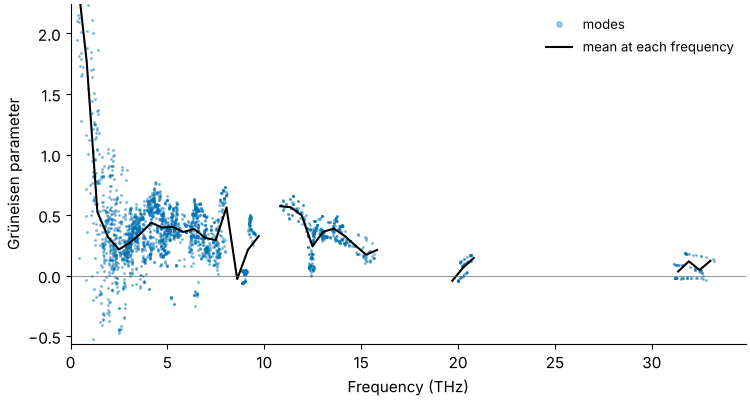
The volume Grüneisen parameters of 2,500 modes of S3 picked at random from the mesh, of which 28 lie outside the plot. A positive one softens as the crystal swells. Modes with a negative one hold 5.6% of the heat capacity at 300 K.

#### Expansion to first order

Warming at a fixed cell builds up a thermal pressure, positive in compression, whose slope with temperature is Σ c·γᵢ/V over the modes, where c is a mode's heat capacity. Letting the cell yield turns that into α = S·Σ c·γ/V. At 300 K, Cv = 2.6435 k per atom and V = 25.895 Å³ per atom, so Cv/V = 1.4094 MPa/K.

| Direction | γ, weighted by heat capacity | Thermal pressure's slope (MPa/K) | α (10⁻⁶/K) |
| --- | --- | --- | --- |
| xx | 0.563 | 0.793 | 4.56 |
| yy | 0.308 | 0.434 | 13.94 |
| zz | 0.299 | 0.422 | 13.74 |
| yz | −0.055 | −0.078 | −26.97 |
| xz | 0.000 | 0.000 | 0.00 |
| xy | 0.000 | 0.000 | 0.00 |

The first three add up to a volume coefficient of 32.2×10⁻⁶/K, and the shears are engineering strains. The tensor's principal values are 0.4, 4.6, 27.3×10⁻⁶/K. Zero-point motion alone swells the static cell by 0.31% in volume. The heat capacity at constant pressure adds T·V·α·C·α, which is 0.0099 k per atom at 300 K.

| T (K) | γ = αBV/Cv | α along a (10⁻⁶/K) | along b | along c | α volume | Volume over the static one (%) | Cp (J/(K mol of atoms)) |
| --- | --- | --- | --- | --- | --- | --- | --- |
| 30 | 0.913 | −0.40 | 7.92 | 4.04 | 12.41 | 0.327 | 3.037 |
| 40 | 0.707 | −0.21 | 9.29 | 5.41 | 15.51 | 0.341 | 4.907 |
| 50 | 0.597 | 0.13 | 10.30 | 6.53 | 18.08 | 0.358 | 6.770 |
| 75 | 0.473 | 1.10 | 11.88 | 8.56 | 22.76 | 0.409 | 10.773 |
| 100 | 0.420 | 1.94 | 12.69 | 9.85 | 25.73 | 0.470 | 13.727 |
| 125 | 0.390 | 2.60 | 13.12 | 10.70 | 27.69 | 0.537 | 15.900 |
| 150 | 0.371 | 3.12 | 13.37 | 11.28 | 29.04 | 0.608 | 17.531 |
| 200 | 0.348 | 3.84 | 13.63 | 11.98 | 30.71 | 0.758 | 19.752 |
| 250 | 0.336 | 4.28 | 13.76 | 12.36 | 31.66 | 0.914 | 21.140 |
| 300 | 0.328 | 4.56 | 13.85 | 12.58 | 32.24 | 1.074 | 22.061 |
| 350 | 0.323 | 4.75 | 13.92 | 12.71 | 32.63 | 1.236 | 22.705 |
| 400 | 0.319 | 4.88 | 13.98 | 12.79 | 32.90 | 1.400 | 23.173 |
| 450 | 0.316 | 4.98 | 14.02 | 12.85 | 33.09 | 1.565 | 23.524 |
| 500 | 0.314 | 5.05 | 14.06 | 12.88 | 33.23 | 1.731 | 23.795 |
| 600 | 0.311 | 5.14 | 14.11 | 12.93 | 33.42 | 2.064 | 24.183 |
| 700 | 0.309 | 5.20 | 14.15 | 12.95 | 33.55 | 2.399 | 24.444 |
| 800 | 0.308 | 5.24 | 14.18 | 12.97 | 33.63 | 2.735 | 24.630 |
| 900 | 0.307 | 5.27 | 14.19 | 12.97 | 33.68 | 3.072 | 24.772 |
| 1000 | 0.307 | 5.29 | 14.21 | 12.98 | 33.72 | 3.409 | 24.883 |

Under 30 K the mesh is too coarse for the few modes that count.

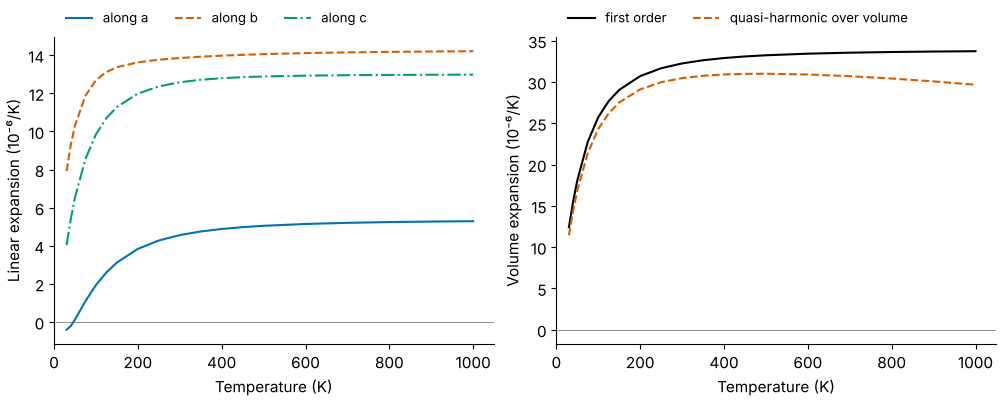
The coefficients of thermal expansion of S3, along the conventional cell's axes to first order (left) and of its volume (right). The quasi-harmonic curve ends where its least free energy leaves the volumes in the fit, or at 1,000 K.

#### The quasi-harmonic approximation over volume

At each of these volumes the cell's shape and the atoms were relaxed in the static potential, and the phonons were calculated again. Energies are in meV per atom, the static one being measured from the static minimum.

| Change (%) | Volume (Å³/atom) | Static energy | Static pressure (GPa) | Lowest mode (THz) | Mean (THz) | Phonons' free energy at 0 K | 300 K | 600 K | 900 K | In the fit |
| --- | --- | --- | --- | --- | --- | --- | --- | --- | --- | --- |
| −3.5 | 24.989 | 1.65 | 0.624 | 0.12 | 6.917 | 42.91 | −6.94 | −130.47 | −292.72 | yes |
| −2.0 | 25.377 | 0.51 | 0.327 | 0.11 | 6.894 | 42.77 | −7.35 | −131.27 | −293.91 | yes |
| −1.0 | 25.636 | 0.12 | 0.154 | 0.10 | 6.881 | 42.69 | −7.61 | −131.76 | −294.63 | yes |
| 0.0 | 25.895 | 0.00 | 0.000 | 0.09 | 6.869 | 42.61 | −7.87 | −132.25 | −295.36 | yes |
| 1.0 | 26.154 | 0.11 | −0.133 | 0.08 | 6.858 | 42.54 | −8.11 | −132.71 | −296.05 | yes |
| 2.0 | 26.413 | 0.42 | −0.248 | 0.08 | 6.849 | 42.49 | −8.31 | −133.09 | −296.61 | yes |
| 3.5 | 26.802 | 1.20 | −0.392 | 0.04 | 6.837 | 42.41 | −8.60 | −133.66 | −297.45 | yes |
| 5.0 | 27.190 | 2.29 | −0.501 | 0.05i | 6.827 | 42.35 | −8.87 | −134.19 | −298.24 | no |
| 7.0 | 27.708 | 4.09 | −0.605 | 0.09i | 6.817 | 42.29 | −9.13 | −134.68 | −298.98 | no |
| 9.5 | 28.355 | 6.71 | −0.678 | 0.11i | 6.812 | 42.26 | −9.28 | −134.94 | −299.33 | no |

Modes that are imaginary or under 0.1 THz are left out of the sums, and take their entropy with them. So the fit uses the longest run of volumes round the static one in which a real lowest mode keeps a third of its frequency, the share that is left out changes by under 0.05%, the cell relaxed, and the results lie on smooth curves.

The static energy is fitted by a third-order Birch–Murnaghan curve, which gives the calculated pressures within 0.01 GPa, and the phonons' free energy by a parabola, which misses it at 300 K by at most 0.013 meV per atom. Their sum F is least at the equilibrium volume. There B = V·∂²F/∂V², α = (∂s/∂V)/B with s the entropy, and Cp = Cv + T·V·B·α².

| T (K) | Volume (Å³/atom) | B (GPa) | α volume (10⁻⁶/K) | The same to first order | Cp (J/(K mol of atoms)) |
| --- | --- | --- | --- | --- | --- |
| 0 | 25.9756 | 14.2 | 0.0 | 0.0 | 0.000 |
| 50 | 25.9869 | 14.1 | 16.9 | 18.1 | 6.777 |
| 75 | 25.9996 | 14.1 | 21.4 | 22.8 | 10.779 |
| 100 | 26.0146 | 14.0 | 24.3 | 25.7 | 13.731 |
| 125 | 26.0309 | 13.9 | 26.2 | 27.7 | 15.902 |
| 150 | 26.0486 | 13.9 | 27.5 | 29.0 | 17.531 |
| 200 | 26.0857 | 13.7 | 29.1 | 30.7 | 19.747 |
| 250 | 26.1242 | 13.6 | 30.0 | 31.7 | 21.129 |
| 300 | 26.1637 | 13.5 | 30.5 | 32.2 | 22.044 |
| 350 | 26.2036 | 13.4 | 30.7 | 32.6 | 22.682 |
| 400 | 26.2443 | 13.3 | 30.9 | 32.9 | 23.143 |
| 450 | 26.2847 | 13.2 | 31.0 | 33.1 | 23.488 |
| 500 | 26.3255 | 13.1 | 31.0 | 33.2 | 23.752 |
| 600 | 26.4070 | 12.9 | 30.9 | 33.4 | 24.125 |
| 700 | 26.4886 | 12.7 | 30.7 | 33.5 | 24.370 |
| 800 | 26.5697 | 12.5 | 30.4 | 33.6 | 24.540 |
| 900 | 26.6504 | 12.4 | 30.1 | 33.7 | 24.663 |
| 1000 | 26.7301 | 12.3 | 29.7 | 33.7 | 24.755 |

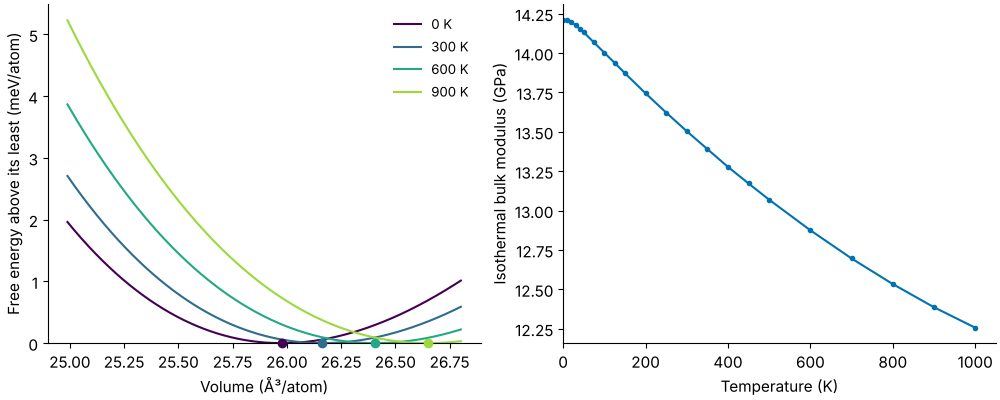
The fitted quasi-harmonic free energy of S3 against volume, each curve measured from its own lowest value, with a dot on each minimum that lies inside the range (left). The bulk modulus is the curvature at the minimum (right).

#### Error bars

The first-order calculation was repeated with a supercell of 540 atoms, a mesh of 16×4×2 and strains of ±1.0%. Its lowest mode is 0.19 THz. At 300 K the two runs give the following.

| Run | α along a (10⁻⁶/K) | along b | along c | α volume | γ = αBV/Cv | Static B (GPa) | Cp (J/(K mol of atoms)) | Entropy (J/(K mol of atoms)) |
| --- | --- | --- | --- | --- | --- | --- | --- | --- |
| Main | 4.56 | 13.85 | 12.58 | 32.24 | 0.33 | 14.33 | 22.06 | 31.17 |
| Repeated | 4.61 | 13.63 | 12.53 | 31.97 | 0.33 | 14.34 | 22.06 | 31.17 |

The fit over volume was repeated without an outer volume.

| Fit | B (GPa) | α volume (10⁻⁶/K) |
| --- | --- | --- |
| All volumes | 13.50 | 30.46 |
| Without the smallest | 13.61 | 30.26 |
| Without the largest | 13.49 | 30.77 |

| Value | Source | Arithmetic | Change |
| --- | --- | --- | --- |
| Volume expansion, first order (10⁻⁶/K) | supercell, mesh and strain | 31.97 − 32.24 | −0.27 |
| Volume expansion, first order (10⁻⁶/K) | the two theories | 30.46 − 32.24 | −1.78 |
| Volume expansion, quasi-harmonic over volume (10⁻⁶/K) | the two theories | 32.24 − 30.46 | 1.78 |
| Volume expansion, quasi-harmonic over volume (10⁻⁶/K) | the fit's range | 30.77 − 30.46 | 0.31 |
| Grüneisen parameter, αBV/Cv | supercell, mesh and strain | 0.33 − 0.33 | 0.00 |
| Grüneisen parameter, αBV/Cv | the two theories | −1.78 × 0.0102, which is BV/Cv in 10⁶ K | −0.02 |
| Cp (J/(K mol of atoms)) | supercell, mesh and strain | 22.06 − 22.06 | 0.00 |
| Cp (J/(K mol of atoms)) | the expansion's bar | 2 × 1.80/32.24 × 0.08, which is Cp − Cv | 0.01 |
| Vibrational entropy (J/(K mol of atoms)) | supercell, mesh and strain | 31.17 − 31.17 | 0.00 |
| Static bulk modulus (GPa) | supercell, mesh and strain | 14.34 − 14.33 | 0.01 |
| Bulk modulus, quasi-harmonic over volume (GPa) | the fit's range | 13.61 − 13.50 | 0.11 |

A value's bar is the root of the sum of the squares of its changes, and at least one in the last place that is printed.

### The polymorph's values

| At 300 K | Value | Error bar | The bar covers |
| --- | --- | --- | --- |
| Volume expansion, first order (10⁻⁶/K) | 32.2 | ±1.8 | supercell, mesh and strain; the two theories |
| Volume expansion, quasi-harmonic over volume (10⁻⁶/K) | 30.5 | ±1.8 | the two theories; the fit's range |
| Grüneisen parameter, αBV/Cv | 0.33 | ±0.02 | supercell, mesh and strain; the two theories |
| Cp (J/(K mol of atoms)) | 22.06 | ±0.01 | supercell, mesh and strain; the expansion's bar |
| Vibrational entropy (J/(K mol of atoms)) | 31.17 | ±0.01 | supercell, mesh and strain |
| Static bulk modulus (GPa) | 14.3 | ±0.1 | supercell, mesh and strain |
| Bulk modulus, quasi-harmonic over volume (GPa) | 13.5 | ±0.1 | the fit's range |
| Cp (J/(g K)) | 0.333 | ±0.001 | supercell, mesh and strain; the expansion's bar |
| Debye temperature of the hot limit, from the mean square frequency (K) | 551 | not calculated | nothing |

The linear expansion of S3 at 300 K, to first order and in 10⁻⁶/K, is:

| Run | Along a | Along b | Along c | Least principal value | Middle | Greatest |
| --- | --- | --- | --- | --- | --- | --- |
| Main | 4.6 | 13.9 | 12.6 | 0.4 | 4.6 | 27.3 |
| Repeated with other settings | 4.6 | 13.6 | 12.5 | 0.9 | 4.6 | 26.5 |

No bar covers anharmonicity beyond the quasi-harmonic level or the functional's error. No separate long-range electric term is added to the phonons, so the splitting of longitudinal from transverse optical modes is missing at Γ and rough near it. Values above room temperature assume that the phase survives.

## Thermal conductivity of the lattice of polymorph S3

The phonons here are calculated in the learned interatomic potential that was used for the structure search.

Phonons carry heat in two ways. Each mode travels as a particle until it is scattered, which gives κ = Σ c·v·v·τ/V from its heat capacity c, group velocity v and lifetime τ. Where branches lie closer together than their widths, heat also passes between them like a wave. That second part, the coherence, comes from the terms of the Green–Kubo formula that join two different branches at one wave vector, each weighted by a Lorentzian of their difference in frequency with the sum of their widths. It is negligible in simple crystals, but its share grows with temperature, and it can dominate in large or soft cells. Both need the modes' widths, and so the cubic part of the energy.

### Polymorph S3

The structure (45 atoms in the primitive cell) is at rest in the potential, and its harmonic constants come from a supercell of 1260 atoms.

#### How anharmonic it is

Six supercells were drawn at each temperature from the harmonic phonons' own distribution of displacements, with zero-point motion and without modes under 0.3 THz. The measure is the rms of the force that the harmonic constants miss, over the rms of the whole force. The test's supercell is smaller than the phonons', and has harmonic constants of its own. Perturbation theory is taken here to be rough where that passes 0.4.

| T (K) | All atoms | O | Si | Se | Zr |
| --- | --- | --- | --- | --- | --- |
| 100 | 0.160 | 0.154 | 0.178 | 0.144 | 0.132 |
| 300 | 0.216 | 0.225 | 0.221 | 0.207 | 0.214 |
| 600 | 0.281 | 0.307 | 0.281 | 0.266 | 0.301 |

#### Third-order force constants

Each atom of the primitive cell was moved by ±0.03 Å along each axis, together with each atom within 6.66 Å of it, in a supercell of 180 atoms. That took 78,300 supercells. From the force F on a third atom, Φ = −[F(+,+) − F(+,−) − F(−,+) + F(−,−)]/(4h²), where h is the step. The constants were kept for the 56,745 ordered sets of three atoms, the first in the primitive cell, that all lie within that range of one another. They should not depend on the order of the three, and averaging over the orders changed them by 0.49%. They should also sum to zero over any one atom, since moving the whole crystal costs nothing. The cut-off breaks that rule slightly, and restoring it changed them by 0.70%.

#### Widths

A mode decays into two others, or merges with one, at a rate given by the golden rule, and its width is that rate over 2π. The sum runs over a mesh of 96 wave vectors, of which 40 are distinct, with tetrahedra for the conservation of energy. Natural isotopes add a width that doesn't depend on temperature. Widths here are full widths in THz, and a lifetime is τ = 1/(2π × width). These are the optical modes at Γ. The rule fails for a mode that is wider than its frequency, and overstates the isotopes' width in a flat branch. No separate long-range electric term is added to the phonons, so the splitting of longitudinal from transverse optical modes is missing at Γ and rough near it.

| Mode | THz | Width at 100 K | 300 K | 600 K | From isotopes | Lifetime at 300 K (ps) |
| --- | --- | --- | --- | --- | --- | --- |
| 4 | 0.36 | 0.0036 | 0.0110 | 0.0221 | 0.0000 | 14.4 |
| 5 | 0.42 | 0.0018 | 0.0058 | 0.0116 | 0.0000 | 27.6 |
| 6 | 0.53 | 0.0016 | 0.0054 | 0.0109 | 0.0000 | 29.6 |
| 7 | 0.59 | 0.0017 | 0.0055 | 0.0111 | 0.0000 | 28.9 |
| 8 | 0.69 | 0.0027 | 0.0084 | 0.0169 | 0.0000 | 18.9 |
| 9 | 0.74 | 0.0046 | 0.0141 | 0.0284 | 0.0000 | 11.2 |
| 10 | 0.84 | 0.0033 | 0.0104 | 0.0210 | 0.0000 | 15.2 |
| 11 | 0.96 | 0.0038 | 0.0117 | 0.0236 | 0.0000 | 13.5 |
| 12 | 1.02 | 0.0165 | 0.0706 | 0.1467 | 0.0000 | 2.25 |
| 13 | 1.09 | 0.0034 | 0.0111 | 0.0225 | 0.0001 | 14.2 |
| 14 | 1.13 | 0.0102 | 0.0424 | 0.0880 | 0.0000 | 3.75 |
| 15 | 1.16 | 0.0062 | 0.0249 | 0.0515 | 0.0000 | 6.38 |
| 16 | 1.16 | 0.0050 | 0.0162 | 0.0328 | 0.0001 | 9.72 |
| 17 | 1.24 | 0.0060 | 0.0192 | 0.0386 | 0.0003 | 8.20 |
| 18 | 1.43 | 0.0072 | 0.0229 | 0.0461 | 0.0006 | 6.78 |
| 19 | 1.76 | 0.0050 | 0.0174 | 0.0353 | 0.0009 | 8.70 |
| 20 | 1.86 | 0.0069 | 0.0249 | 0.0508 | 0.0052 | 5.28 |
| 21 | 1.91 | 0.0287 | 0.1125 | 0.2316 | 0.0001 | 1.41 |
| 22 | 1.95 | 0.0272 | 0.1043 | 0.2143 | 0.0009 | 1.51 |
| 23 | 1.99 | 0.0067 | 0.0249 | 0.0510 | 0.0010 | 6.16 |
| 24 | 2.02 | 0.0081 | 0.0297 | 0.0607 | 0.0008 | 5.23 |
| 25 | 2.02 | 0.0157 | 0.0604 | 0.1241 | 0.0002 | 2.63 |
| 26 | 2.05 | 0.0247 | 0.0994 | 0.2049 | 0.0005 | 1.59 |
| 27 | 2.07 | 0.0074 | 0.0289 | 0.0596 | 0.0002 | 5.47 |
| 28 | 2.09 | 0.0068 | 0.0227 | 0.0460 | 0.0008 | 6.75 |
| 29 | 2.13 | 0.0126 | 0.0498 | 0.1025 | 0.0002 | 3.19 |
| 30 | 2.19 | 0.0086 | 0.0297 | 0.0603 | 0.0013 | 5.14 |
| 31 | 2.32 | 0.0161 | 0.0632 | 0.1302 | 0.0004 | 2.50 |
| 32 | 2.35 | 0.0202 | 0.0816 | 0.1685 | 0.0007 | 1.93 |
| 33 | 2.41 | 0.0202 | 0.0830 | 0.1715 | 0.0010 | 1.90 |
| 34 | 2.69 | 0.0040 | 0.0154 | 0.0316 | 0.0007 | 9.91 |
| 35 | 2.73 | 0.0596 | 0.1779 | 0.3559 | 0.0007 | 0.891 |
| 36 | 2.76 | 0.0445 | 0.1346 | 0.2698 | 0.0009 | 1.17 |
| 37 | 2.78 | 0.0051 | 0.0189 | 0.0388 | 0.0005 | 8.20 |
| 38 | 2.79 | 0.0042 | 0.0159 | 0.0327 | 0.0010 | 9.45 |
| 39 | 2.81 | 0.0762 | 0.2261 | 0.4519 | 0.0010 | 0.701 |
| 40 | 2.95 | 0.0111 | 0.0394 | 0.0804 | 0.0025 | 3.79 |
| 41 | 3.01 | 0.0130 | 0.0439 | 0.0891 | 0.0020 | 3.47 |
| 42 | 3.04 | 0.0215 | 0.0852 | 0.1758 | 0.0013 | 1.84 |
| 43 | 3.04 | 0.0236 | 0.0919 | 0.1892 | 0.0011 | 1.71 |
| 44 | 3.05 | 0.0175 | 0.0565 | 0.1141 | 0.0017 | 2.74 |
| 45 | 3.16 | 0.0209 | 0.0646 | 0.1298 | 0.0029 | 2.36 |
| 46 | 3.18 | 0.0131 | 0.0420 | 0.0849 | 0.0026 | 3.57 |
| 47 | 3.20 | 0.0176 | 0.0708 | 0.1463 | 0.0012 | 2.21 |
| 48 | 3.24 | 0.0095 | 0.0336 | 0.0685 | 0.0019 | 4.49 |
| 49 | 3.45 | 0.0127 | 0.0444 | 0.0902 | 0.0022 | 3.41 |
| 50 | 3.51 | 0.0120 | 0.0440 | 0.0900 | 0.0018 | 3.47 |
| 51 | 3.57 | 0.0112 | 0.0412 | 0.0843 | 0.0017 | 3.71 |
| 52 | 3.75 | 0.0215 | 0.0882 | 0.1824 | 0.0095 | 1.63 |
| 53 | 3.76 | 0.0098 | 0.0343 | 0.0697 | 0.0020 | 4.39 |
| 54 | 3.77 | 0.0187 | 0.0771 | 0.1595 | 0.0318 | 1.46 |
| 55 | 3.78 | 0.0139 | 0.0513 | 0.1050 | 0.0035 | 2.91 |
| 56 | 3.83 | 0.0138 | 0.0565 | 0.1171 | 0.0035 | 2.65 |
| 57 | 3.86 | 0.0107 | 0.0379 | 0.0773 | 0.0029 | 3.90 |
| 58 | 4.06 | 0.0146 | 0.0563 | 0.1159 | 0.0054 | 2.58 |
| 59 | 4.09 | 0.0172 | 0.0648 | 0.1329 | 0.0754 | 1.14 |
| 60 | 4.10 | 0.0203 | 0.0700 | 0.1422 | 0.0138 | 1.90 |
| 61 | 4.14 | 0.0194 | 0.0661 | 0.1346 | 0.0034 | 2.29 |
| 62 | 4.16 | 0.0154 | 0.0573 | 0.1175 | 0.0026 | 2.65 |
| 63 | 4.17 | 0.0111 | 0.0383 | 0.0778 | 0.0020 | 3.95 |
| 64 | 4.61 | 0.0183 | 0.0574 | 0.1158 | 0.0097 | 2.37 |
| 65 | 4.62 | 0.0287 | 0.0956 | 0.1936 | 0.0121 | 1.48 |
| 66 | 4.62 | 0.0200 | 0.0651 | 0.1318 | 0.0079 | 2.18 |
| 67 | 4.65 | 0.0172 | 0.0549 | 0.1110 | 0.0056 | 2.63 |
| 68 | 4.77 | 0.0214 | 0.0744 | 0.1517 | 0.0023 | 2.07 |
| 69 | 4.78 | 0.0165 | 0.0498 | 0.1000 | 0.0116 | 2.59 |
| 70 | 4.82 | 0.0205 | 0.0695 | 0.1411 | 0.0022 | 2.22 |
| 71 | 4.83 | 0.0154 | 0.0480 | 0.0967 | 0.0107 | 2.71 |
| 72 | 4.89 | 0.0193 | 0.0579 | 0.1163 | 0.0064 | 2.48 |
| 73 | 5.07 | 0.0243 | 0.0724 | 0.1456 | 0.0027 | 2.12 |
| 74 | 5.09 | 0.0228 | 0.0713 | 0.1443 | 0.0103 | 1.95 |
| 75 | 5.13 | 0.0374 | 0.1253 | 0.2539 | 0.0019 | 1.25 |
| 76 | 5.18 | 0.0166 | 0.0528 | 0.1071 | 0.0040 | 2.80 |
| 77 | 5.26 | 0.0327 | 0.1098 | 0.2228 | 0.0045 | 1.39 |
| 78 | 5.41 | 0.0313 | 0.1002 | 0.2023 | 0.0127 | 1.41 |
| 79 | 5.65 | 0.0526 | 0.1458 | 0.2901 | 0.0024 | 1.07 |
| 80 | 5.69 | 0.0443 | 0.1246 | 0.2488 | 0.0061 | 1.22 |
| 81 | 5.74 | 0.0480 | 0.1355 | 0.2706 | 0.0033 | 1.15 |
| 82 | 6.26 | 0.0315 | 0.0968 | 0.1960 | 0.0148 | 1.43 |
| 83 | 6.27 | 0.0332 | 0.1031 | 0.2085 | 0.0132 | 1.37 |
| 84 | 6.30 | 0.0382 | 0.1177 | 0.2383 | 0.0061 | 1.29 |
| 85 | 6.32 | 0.0273 | 0.1314 | 0.3159 | 0.0005 | 1.21 |
| 86 | 6.37 | 0.0205 | 0.0734 | 0.1572 | 0.0018 | 2.12 |
| 87 | 6.41 | 0.0284 | 0.0883 | 0.1803 | 0.0024 | 1.76 |
| 88 | 6.70 | 0.0638 | 0.1690 | 0.3342 | 0.0363 | 0.775 |
| 89 | 6.85 | 0.0542 | 0.1472 | 0.2925 | 0.0247 | 0.926 |
| 90 | 6.92 | 0.0521 | 0.1399 | 0.2773 | 0.0059 | 1.09 |
| 91 | 7.06 | 0.0267 | 0.0889 | 0.1828 | 0.0183 | 1.48 |
| 92 | 7.08 | 0.0295 | 0.0925 | 0.1882 | 0.0145 | 1.49 |
| 93 | 7.14 | 0.0291 | 0.0940 | 0.1923 | 0.0253 | 1.33 |
| 94 | 7.19 | 0.0609 | 0.1621 | 0.3210 | 0.0087 | 0.932 |
| 95 | 7.23 | 0.0559 | 0.1475 | 0.2918 | 0.0011 | 1.07 |
| 96 | 7.34 | 0.0399 | 0.1063 | 0.2105 | 0.0133 | 1.33 |
| 97 | 7.56 | 0.0716 | 0.1822 | 0.3588 | 0.0148 | 0.808 |
| 98 | 7.62 | 0.0683 | 0.1731 | 0.3404 | 0.0091 | 0.873 |
| 99 | 7.69 | 0.0751 | 0.1889 | 0.3708 | 0.0133 | 0.787 |
| 100 | 7.82 | 0.0713 | 0.1791 | 0.3515 | 0.0098 | 0.843 |
| 101 | 7.92 | 0.0586 | 0.1474 | 0.2896 | 0.0044 | 1.05 |
| 102 | 7.99 | 0.0651 | 0.1630 | 0.3199 | 0.0027 | 0.960 |
| 103 | 9.01 | 0.0321 | 0.0829 | 0.1639 | 0.0522 | 1.18 |
| 104 | 9.04 | 0.0679 | 0.1779 | 0.3513 | 0.0024 | 0.883 |
| 105 | 9.10 | 0.0385 | 0.0991 | 0.1956 | 0.0104 | 1.45 |
| 106 | 9.45 | 0.0238 | 0.0603 | 0.1188 | 0.0074 | 2.35 |
| 107 | 9.51 | 0.0186 | 0.0455 | 0.0892 | 0.0030 | 3.28 |
| 108 | 9.53 | 0.0221 | 0.0542 | 0.1061 | 0.0150 | 2.30 |
| 109 | 10.82 | 0.0385 | 0.0984 | 0.1944 | 0.0114 | 1.45 |
| 110 | 10.86 | 0.0313 | 0.0838 | 0.1667 | 0.0170 | 1.58 |
| 111 | 10.93 | 0.0290 | 0.0783 | 0.1560 | 0.0171 | 1.67 |
| 112 | 11.25 | 0.0317 | 0.0851 | 0.1693 | 0.0001 | 1.87 |
| 113 | 11.29 | 0.0501 | 0.1152 | 0.2238 | 0.0004 | 1.38 |
| 114 | 11.37 | 0.0609 | 0.1402 | 0.2720 | 0.0039 | 1.10 |
| 115 | 11.37 | 0.0464 | 0.1107 | 0.2161 | 0.0151 | 1.26 |
| 116 | 11.43 | 0.0389 | 0.0919 | 0.1790 | 0.0042 | 1.66 |
| 117 | 11.44 | 0.0391 | 0.0914 | 0.1781 | 0.0081 | 1.60 |
| 118 | 12.53 | 0.0134 | 0.0311 | 0.0606 | 0.0902 | 1.31 |
| 119 | 12.55 | 0.0118 | 0.0289 | 0.0567 | 0.1245 | 1.04 |
| 120 | 12.58 | 0.0144 | 0.0330 | 0.0639 | 0.0713 | 1.53 |
| 121 | 14.48 | 0.0240 | 0.0498 | 0.0944 | 0.0224 | 2.21 |
| 122 | 14.52 | 0.0169 | 0.0362 | 0.0691 | 0.0222 | 2.73 |
| 123 | 14.58 | 0.0207 | 0.0424 | 0.0802 | 0.0160 | 2.73 |
| 124 | 15.15 | 0.0250 | 0.0618 | 0.1212 | 0.0120 | 2.16 |
| 125 | 15.32 | 0.0395 | 0.0836 | 0.1601 | 0.0110 | 1.68 |
| 126 | 15.46 | 0.0216 | 0.0547 | 0.1085 | 0.0098 | 2.47 |
| 127 | 15.59 | 0.0238 | 0.0587 | 0.1160 | 0.0165 | 2.12 |
| 128 | 15.70 | 0.0298 | 0.0667 | 0.1287 | 0.0006 | 2.36 |
| 129 | 15.82 | 0.0358 | 0.0782 | 0.1495 | 0.0130 | 1.75 |
| 130 | 20.52 | 0.0876 | 0.1371 | 0.2447 | 0.1376 | 0.579 |
| 131 | 20.65 | 0.0115 | 0.0199 | 0.0380 | 0.0935 | 1.40 |
| 132 | 20.70 | 0.0228 | 0.0377 | 0.0705 | 0.0128 | 3.15 |
| 133 | 32.55 | 0.0819 | 0.1448 | 0.2564 | 0.0294 | 0.914 |
| 134 | 32.69 | 0.0543 | 0.1226 | 0.2304 | 0.0210 | 1.11 |
| 135 | 33.14 | 0.0707 | 0.1697 | 0.3230 | 0.0285 | 0.803 |

Over the whole mesh at 300 K, with the branches numbered by frequency and the means weighted by heat capacity:

| Branch | Mean THz | Heat capacity (kJ/(m³ K)) | Mean speed (km/s) | Mean width (THz) | Particle conductivity (mW/(m K)) |
| --- | --- | --- | --- | --- | --- |
| 1 | 1.00 | 11.7 | 1.187 | 0.0418 | 153.6 |
| 2 | 1.12 | 11.7 | 1.084 | 0.0390 | 216.2 |
| 3 | 1.18 | 11.7 | 1.009 | 0.0345 | 107.6 |
| 4 | 1.35 | 11.8 | 1.099 | 0.0167 | 113.5 |
| 5 | 1.39 | 11.8 | 1.124 | 0.0130 | 106.4 |
| 6 | 1.47 | 11.8 | 1.164 | 0.0131 | 86.0 |
| 7 | 1.56 | 11.8 | 1.081 | 0.0151 | 65.9 |
| 8 | 1.59 | 11.8 | 0.941 | 0.0186 | 50.8 |
| 9 | 1.66 | 11.8 | 0.905 | 0.0192 | 39.9 |
| 10 | 1.76 | 11.8 | 1.014 | 0.0189 | 44.0 |
| 11 | 1.82 | 11.8 | 1.148 | 0.0220 | 55.5 |
| 12 | 1.87 | 11.8 | 1.393 | 0.0249 | 210.5 |
| 13 | 1.97 | 11.7 | 1.331 | 0.0301 | 186.3 |
| 14 | 2.02 | 11.7 | 1.281 | 0.0322 | 180.0 |
| 15 | 2.07 | 11.7 | 0.965 | 0.0309 | 25.5 |
| 16 | 2.21 | 11.7 | 0.781 | 0.0268 | 25.0 |
| 17 | 2.26 | 11.7 | 1.142 | 0.0307 | 99.9 |
| 18 | 2.31 | 11.7 | 1.203 | 0.0308 | 86.9 |
| 19 | 2.41 | 11.7 | 0.867 | 0.0421 | 30.2 |
| 20 | 2.45 | 11.7 | 0.981 | 0.0316 | 42.3 |
| 21 | 2.50 | 11.7 | 0.673 | 0.0375 | 12.2 |
| 22 | 2.62 | 11.7 | 0.698 | 0.0616 | 7.8 |
| 23 | 2.65 | 11.7 | 0.692 | 0.0364 | 16.7 |
| 24 | 2.68 | 11.7 | 0.614 | 0.0361 | 26.2 |
| 25 | 2.80 | 11.6 | 0.935 | 0.0411 | 40.4 |
| 26 | 2.82 | 11.6 | 0.951 | 0.0302 | 55.4 |
| 27 | 2.88 | 11.6 | 0.898 | 0.0287 | 55.8 |
| 28 | 3.01 | 11.6 | 0.986 | 0.0417 | 23.1 |
| 29 | 3.04 | 11.6 | 0.620 | 0.0440 | 9.1 |
| 30 | 3.07 | 11.6 | 0.675 | 0.0727 | 6.2 |
| 31 | 3.13 | 11.6 | 0.610 | 0.0659 | 6.5 |
| 32 | 3.15 | 11.6 | 0.628 | 0.0534 | 10.4 |
| 33 | 3.17 | 11.6 | 0.455 | 0.0497 | 5.5 |
| 34 | 3.27 | 11.6 | 0.904 | 0.0905 | 17.8 |
| 35 | 3.30 | 11.6 | 0.955 | 0.1003 | 19.2 |
| 36 | 3.32 | 11.6 | 0.881 | 0.0897 | 21.9 |
| 37 | 3.54 | 11.5 | 0.657 | 0.0411 | 11.4 |
| 38 | 3.57 | 11.5 | 0.692 | 0.0377 | 11.2 |
| 39 | 3.60 | 11.5 | 0.616 | 0.0549 | 11.3 |
| 40 | 3.67 | 11.5 | 0.986 | 0.0393 | 39.0 |
| 41 | 3.70 | 11.5 | 0.709 | 0.0385 | 12.2 |
| 42 | 3.72 | 11.5 | 0.928 | 0.0430 | 29.1 |
| 43 | 3.77 | 11.5 | 0.832 | 0.0494 | 18.5 |
| 44 | 3.78 | 11.5 | 1.069 | 0.0472 | 31.3 |
| 45 | 3.82 | 11.5 | 0.840 | 0.0494 | 16.6 |
| 46 | 3.91 | 11.5 | 0.519 | 0.0461 | 8.4 |
| 47 | 3.94 | 11.5 | 0.544 | 0.0525 | 9.5 |
| 48 | 3.98 | 11.5 | 0.535 | 0.0419 | 9.2 |
| 49 | 4.11 | 11.4 | 0.894 | 0.0498 | 24.1 |
| 50 | 4.14 | 11.4 | 0.769 | 0.0484 | 33.1 |
| 51 | 4.19 | 11.4 | 0.980 | 0.0485 | 28.7 |
| 52 | 4.26 | 11.4 | 0.894 | 0.0612 | 16.1 |
| 53 | 4.29 | 11.4 | 0.826 | 0.0569 | 11.5 |
| 54 | 4.32 | 11.4 | 0.642 | 0.0541 | 8.0 |
| 55 | 4.42 | 11.4 | 0.730 | 0.0679 | 7.3 |
| 56 | 4.45 | 11.4 | 0.720 | 0.0743 | 7.3 |
| 57 | 4.47 | 11.4 | 0.693 | 0.0657 | 8.8 |
| 58 | 4.61 | 11.3 | 0.661 | 0.0711 | 9.5 |
| 59 | 4.63 | 11.3 | 0.518 | 0.0742 | 7.0 |
| 60 | 4.65 | 11.3 | 0.568 | 0.0651 | 6.8 |
| 61 | 4.76 | 11.3 | 0.717 | 0.0721 | 6.4 |
| 62 | 4.78 | 11.3 | 0.660 | 0.0723 | 5.7 |
| 63 | 4.80 | 11.3 | 0.583 | 0.0651 | 4.7 |
| 64 | 4.92 | 11.3 | 0.417 | 0.0796 | 3.8 |
| 65 | 4.95 | 11.2 | 0.575 | 0.0782 | 4.8 |
| 66 | 4.99 | 11.2 | 0.632 | 0.0723 | 6.6 |
| 67 | 5.06 | 11.2 | 0.476 | 0.0739 | 4.3 |
| 68 | 5.09 | 11.2 | 0.379 | 0.0794 | 2.6 |
| 69 | 5.12 | 11.2 | 0.463 | 0.0804 | 3.9 |
| 70 | 5.16 | 11.2 | 0.286 | 0.0958 | 1.2 |
| 71 | 5.20 | 11.2 | 0.281 | 0.0826 | 1.2 |
| 72 | 5.25 | 11.2 | 0.295 | 0.0776 | 2.0 |
| 73 | 5.36 | 11.1 | 0.693 | 0.0854 | 6.1 |
| 74 | 5.39 | 11.1 | 0.624 | 0.0811 | 6.3 |
| 75 | 5.43 | 11.1 | 0.722 | 0.0819 | 8.5 |
| 76 | 5.90 | 11.0 | 0.461 | 0.1416 | 2.0 |
| 77 | 5.94 | 11.0 | 0.478 | 0.1144 | 2.1 |
| 78 | 5.98 | 11.0 | 0.389 | 0.1272 | 1.2 |
| 79 | 6.14 | 10.9 | 1.037 | 0.1753 | 9.0 |
| 80 | 6.18 | 10.9 | 1.065 | 0.1444 | 9.7 |
| 81 | 6.25 | 10.9 | 1.104 | 0.1291 | 15.2 |
| 82 | 6.35 | 10.9 | 0.256 | 0.1420 | 0.4 |
| 83 | 6.39 | 10.9 | 0.235 | 0.1315 | 0.4 |
| 84 | 6.42 | 10.9 | 0.250 | 0.1477 | 0.3 |
| 85 | 6.51 | 10.8 | 0.512 | 0.1499 | 2.3 |
| 86 | 6.54 | 10.8 | 0.474 | 0.1414 | 2.3 |
| 87 | 6.59 | 10.8 | 0.440 | 0.1424 | 1.1 |
| 88 | 6.67 | 10.8 | 0.560 | 0.1510 | 3.4 |
| 89 | 6.72 | 10.8 | 0.393 | 0.1667 | 1.0 |
| 90 | 6.81 | 10.7 | 0.267 | 0.1784 | 0.5 |
| 91 | 6.93 | 10.7 | 0.282 | 0.2298 | 0.4 |
| 92 | 6.97 | 10.7 | 0.273 | 0.2420 | 0.5 |
| 93 | 7.02 | 10.7 | 0.338 | 0.1253 | 0.9 |
| 94 | 7.30 | 10.6 | 0.579 | 0.1616 | 1.7 |
| 95 | 7.33 | 10.6 | 0.538 | 0.1315 | 1.8 |
| 96 | 7.38 | 10.6 | 0.485 | 0.1266 | 1.4 |
| 97 | 7.54 | 10.5 | 0.783 | 0.1849 | 2.4 |
| 98 | 7.56 | 10.5 | 0.809 | 0.1826 | 2.5 |
| 99 | 7.62 | 10.5 | 0.887 | 0.1878 | 2.8 |
| 100 | 7.75 | 10.4 | 0.653 | 0.1935 | 1.5 |
| 101 | 7.79 | 10.4 | 0.613 | 0.1890 | 1.4 |
| 102 | 7.83 | 10.4 | 0.747 | 0.1875 | 2.6 |
| 103 | 8.92 | 10.0 | 0.124 | 0.1220 | 0.1 |
| 104 | 8.95 | 10.0 | 0.118 | 0.1203 | 0.1 |
| 105 | 9.02 | 10.0 | 0.116 | 0.1214 | 0.1 |
| 106 | 9.28 | 9.9 | 0.277 | 0.0878 | 0.8 |
| 107 | 9.31 | 9.9 | 0.298 | 0.1733 | 0.8 |
| 108 | 9.32 | 9.9 | 0.305 | 0.1216 | 1.0 |
| 109 | 11.76 | 8.9 | 1.045 | 0.2249 | 10.4 |
| 110 | 11.82 | 8.9 | 0.990 | 0.1518 | 8.2 |
| 111 | 11.89 | 8.8 | 1.012 | 0.1072 | 9.2 |
| 112 | 12.08 | 8.8 | 0.969 | 0.1288 | 6.5 |
| 113 | 12.11 | 8.7 | 0.974 | 0.1200 | 6.9 |
| 114 | 12.17 | 8.7 | 0.732 | 0.1229 | 4.3 |
| 115 | 12.29 | 8.7 | 1.027 | 0.1080 | 9.1 |
| 116 | 12.34 | 8.6 | 0.953 | 0.0960 | 9.8 |
| 117 | 12.39 | 8.6 | 0.932 | 0.1067 | 12.9 |
| 118 | 12.76 | 8.5 | 0.449 | 0.1478 | 1.4 |
| 119 | 12.79 | 8.5 | 0.613 | 0.1436 | 2.4 |
| 120 | 12.86 | 8.4 | 0.655 | 0.1284 | 3.4 |
| 121 | 13.67 | 8.1 | 0.893 | 0.0621 | 9.1 |
| 122 | 13.72 | 8.0 | 0.940 | 0.0711 | 8.2 |
| 123 | 13.78 | 8.0 | 0.945 | 0.0757 | 7.3 |
| 124 | 14.13 | 7.9 | 1.207 | 0.0916 | 11.6 |
| 125 | 14.18 | 7.8 | 1.417 | 0.0873 | 15.0 |
| 126 | 14.25 | 7.8 | 1.397 | 0.1053 | 16.6 |
| 127 | 14.38 | 7.7 | 1.307 | 0.1245 | 16.4 |
| 128 | 14.43 | 7.7 | 1.338 | 0.1460 | 15.7 |
| 129 | 14.51 | 7.7 | 1.413 | 0.1028 | 17.1 |
| 130 | 20.21 | 5.3 | 0.375 | 0.2554 | 0.3 |
| 131 | 20.33 | 5.2 | 0.394 | 0.2852 | 0.3 |
| 132 | 20.40 | 5.2 | 0.352 | 0.4344 | 0.1 |
| 133 | 31.69 | 1.9 | 1.030 | 0.0771 | 3.4 |
| 134 | 31.76 | 1.9 | 1.064 | 0.0999 | 2.5 |
| 135 | 32.27 | 1.8 | 1.066 | 0.1384 | 1.9 |

The heat capacity comes to 1.41 MJ/(m³ K), and the last column to 2.99 W/(m K). The mean mode moves at 0.74 km/s and has a width of 0.088 THz, against a mean spacing between branches of 33.30/135 = 0.25 THz. Weighted by the particle conductivity, the median speed is 2.00 km/s, the median lifetime 9.7 ps and the median mean free path 22 nm.

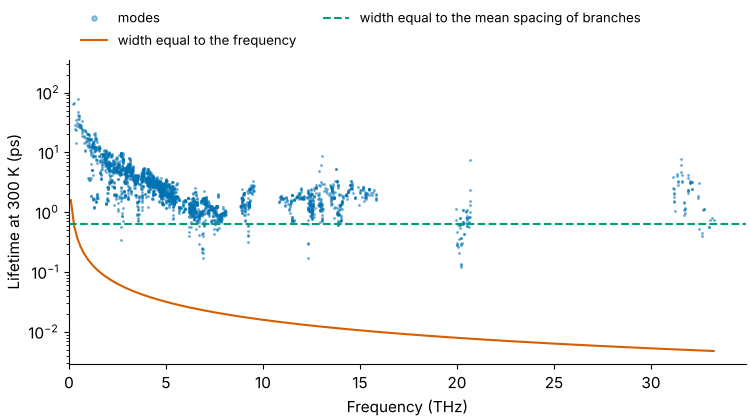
The lifetimes at 300 K of 2,500 modes of S3, picked at random from the mesh's distinct wave vectors. Modes below the dashed line overlap their neighbours, as do some above it where branches crowd. Below the solid line a mode would hardly oscillate, and none of those drawn lies there.

#### The conductivity

Conductivities are in W/(m K). x, y and z are the Cartesian axes in which the conventional cell's unit vectors are a = (−1.000, 0.000, 0.000), b = (0.118, −0.993, 0.002), c = (0.080, 0.041, 0.996).

| T (K) | xx | yy | zz | yz | xz | xy | Mean as particles | Mean between branches | Mean in total | Width ÷ frequency, capped at 100%, mean by heat capacity |
| --- | --- | --- | --- | --- | --- | --- | --- | --- | --- | --- |
| 50 | 47.396 | 1.052 | 0.531 | −0.036 | 0.004 | 0.008 | 16.274 | 0.052 | 16.326 | 0.2% |
| 100 | 24.813 | 0.491 | 0.263 | −0.014 | 0.002 | 0.004 | 8.399 | 0.124 | 8.523 | 0.5% |
| 150 | 16.967 | 0.335 | 0.195 | −0.006 | 0.002 | 0.003 | 5.672 | 0.161 | 5.832 | 0.7% |
| 200 | 13.117 | 0.264 | 0.166 | −0.002 | 0.001 | 0.002 | 4.336 | 0.180 | 4.516 | 0.9% |
| 300 | 9.218 | 0.200 | 0.144 | 0.004 | 0.001 | 0.002 | 2.987 | 0.200 | 3.187 | 1.4% |
| 400 | 7.197 | 0.172 | 0.136 | 0.007 | 0.001 | 0.001 | 2.293 | 0.209 | 2.502 | 1.8% |
| 500 | 5.944 | 0.158 | 0.135 | 0.009 | 0.001 | 0.001 | 1.864 | 0.215 | 2.079 | 2.3% |
| 600 | 5.087 | 0.151 | 0.136 | 0.011 | 0.000 | 0.001 | 1.572 | 0.220 | 1.791 | 2.7% |
| 750 | 4.207 | 0.148 | 0.141 | 0.013 | 0.000 | 0.001 | 1.273 | 0.225 | 1.498 | 3.4% |
| 900 | 3.606 | 0.148 | 0.147 | 0.014 | 0.000 | 0.001 | 1.070 | 0.230 | 1.300 | 4.0% |

At 300 K the principal values are 0.143, 0.200 and 9.22, and the terms between branches give 6% of the mean. From 300 to 600 K the mean goes as T to the power −0.83, where particles with a classical heat capacity would give −1. The value at 50 K hangs on few modes, and is the least sure.

With the heat capacity C, the mean conductivity gives the diffusivity κ/C, which sets how fast a change of temperature spreads, and the effusivity √(κC), which sets how much heat a surface takes up.

| T (K) | κ (W/(m K)) | C (MJ/(m³ K)) | Diffusivity (mm²/s) | Effusivity (W √s/(m² K)) |
| --- | --- | --- | --- | --- |
| 100 | 8.52 | 0.879 | 9.70 | 2740 |
| 300 | 3.19 | 1.41 | 2.26 | 2120 |
| 600 | 1.79 | 1.54 | 1.16 | 1660 |

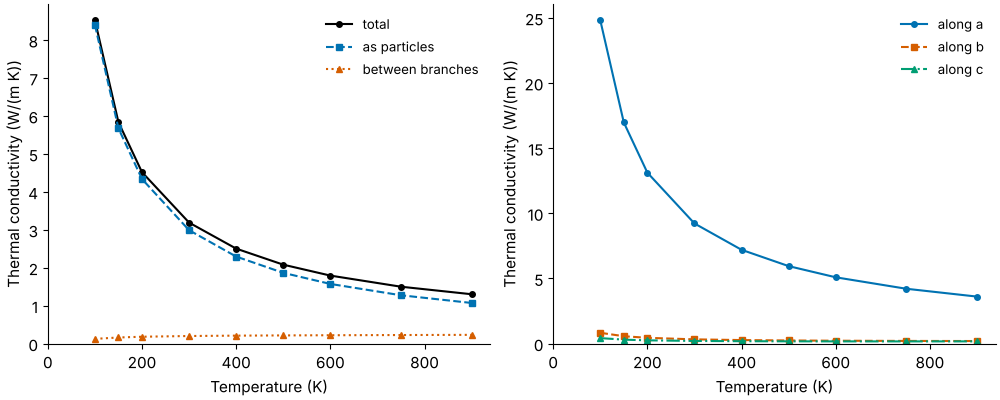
The lattice's thermal conductivity of S3, from the first run (on a mesh, with Lorentzian lines), as the mean over directions with its two parts (left), and in total along the conventional cell's axes (right).

#### Which phonons carry it

| Frequency (THz) | Particle conductivity at 300 K (mW/(m K)) |
| --- | --- |
| 0.00 to 1.67 | 1456.5 |
| 1.67 to 3.33 | 864.6 |
| 3.33 to 5.00 | 350.6 |
| 5.00 to 6.67 | 79.7 |
| 6.67 to 8.33 | 23.3 |
| 8.33 to 10.00 | 2.9 |
| 10.00 to 11.67 | 19.6 |
| 11.67 to 13.33 | 67.3 |
| 13.33 to 15.00 | 84.4 |
| 15.00 to 16.67 | 30.2 |
| 16.67 to 18.33 | 0.0 |
| 18.33 to 20.00 | 0.0 |
| 20.00 to 21.67 | 0.7 |
| 21.67 to 23.33 | 0.0 |
| 23.33 to 25.00 | 0.0 |
| 25.00 to 26.67 | 0.0 |
| 26.67 to 28.33 | 0.0 |
| 28.33 to 30.00 | 0.0 |
| 30.00 to 31.67 | 1.9 |
| 31.67 to 33.33 | 5.9 |

| Mean free path up to (nm) | Share of the particle conductivity |
| --- | --- |
| 0.48 | 0.2% |
| 0.96 | 1.0% |
| 1.9 | 3.3% |
| 3.9 | 10.5% |
| 7.7 | 26.8% |
| 15 | 40.0% |
| 31 | 60.7% |
| 62 | 78.4% |
| 124 | 98.7% |

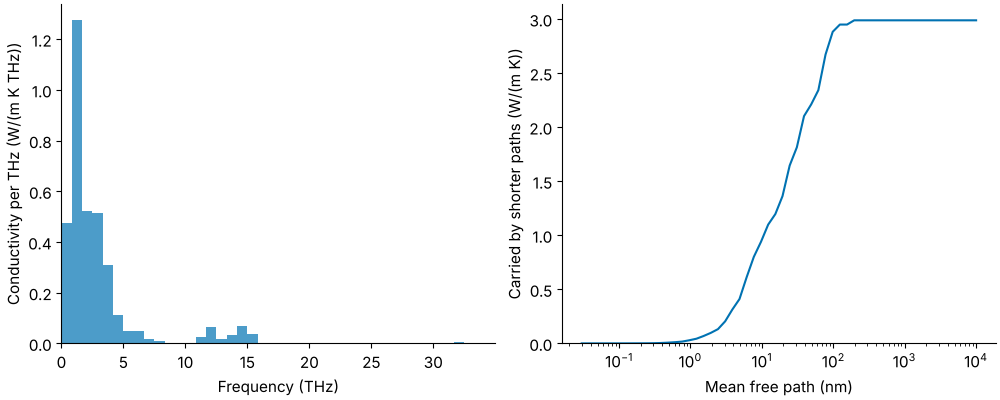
Which phonons of S3 carry the particle part of the conductivity at 300 K, by frequency (left) and accumulated over mean free path (right). Half of it comes from under 1.8 THz, and half from paths shorter than 22 nm.

Walls a distance L apart add a rate of about v/L to each mode. This is the mean conductivity with them, taking the terms between branches as unchanged, beside that of an isotopically pure crystal.

| T (K) | Large crystal | L = 10 nm | L = 30 nm | L = 100 nm | L = 1,000 nm | No isotopes |
| --- | --- | --- | --- | --- | --- | --- |
| 100 | 8.52 | 1.45 | 2.76 | 4.69 | 7.66 | 9.29 |
| 300 | 3.19 | 1.33 | 1.95 | 2.56 | 3.09 | 3.36 |
| 600 | 1.79 | 1.04 | 1.35 | 1.60 | 1.77 | 1.89 |

#### Convergence

At 300 K, as means over directions in W/(m K):

| Run | Wave vectors | Range of the constants (Å) | As particles | Between branches | Total |
| --- | --- | --- | --- | --- | --- |
| Main | 96 | 6.66 | 2.987 | 0.200 | 3.187 |
| Coarser mesh | 40 | 6.66 | 2.762 | 0.174 | 2.935 |
| Coarser mesh and shorter range | 40 | 5.47 | 3.123 | 0.172 | 3.295 |

The conductivity of S3 by mesh, at 300 K in W/(m K):

| Run | Wave vectors | Of those, on the line through Γ along the cell's longest repeat | Along that repeat | Along a | Along b | Along c | Mean | Largest share of the particle part in one mode and its images |
| --- | --- | --- | --- | --- | --- | --- | --- | --- |
| Main | 96 | 2 | 0.144 | 9.22 | 0.325 | 0.202 | 3.19 | 2% |
| Second run | 162 | 3 | 0.222 | 7.94 | 0.419 | 0.272 | 2.82 | 1% |

The runs' differences give an error bar on the mean at 300 K. Where the finer mesh gives more, what a mesh misses is taken to go as its spacing.

| Source | Arithmetic | Change (W/(m K)) |
| --- | --- | --- |
| Mesh, carried on to an endless one | (3.187 − 2.935)/(∛(96/40) − 1) | 0.744 |
| Range of the constants | 3.295 − 2.935 | 0.360 |

The root of the sum of their squares is 0.827 W/(m K).

A finite mesh misses the longest sound waves, and relaxation times treat collisions that keep the crystal momentum as if they resisted the flow. Both tend to make the value too low, and leaving out four-phonon scattering and defects makes it too high.

### The polymorph's values

At 300 K the mean is 3.2 ± 0.8 W/(m K). That bar is the mean's alone, and covers the mesh and the range of the third-order constants, but those constants weren't tested against DFT for S3. It doesn't cover the harmonic supercell's size, four-phonon scattering, the shift of frequencies with temperature or defects, which may matter more.

At 300 K S3 conducts 9.22, 0.325 and 0.202 W/(m K) along its conventional axes a, b and c. Half of its particle part comes from mean free paths under 22 nm, and grains of 30 nm would bring the mean down to 1.95 W/(m K).

The main mesh of S3 misses the sound waves that run straight along the cell's longest repeat. It gives 0.144 W/(m K) that way at 300 K, against 0.222 on 162 wave vectors, which include them, and the mean goes from 3.19 to 2.82. A mesh that is fine along that line and coarse across it can overstate those waves instead. The bar doesn't cover this, and the anisotropy and the course with temperature in that direction are no surer than these differences. The formula for the coherence counts beating within one layer, chain or molecular unit as flow, even where no force joins that unit to the next. So it can overstate the conductivity across weak bonds, and with it the mean, which the bar doesn't cover. No separate long-range electric term is added to the phonons, so the splitting of longitudinal from transverse optical modes is missing at Γ and rough near it. The values are for a perfect crystal, and assume that the phase survives at each temperature.

Further known sources of error: the mesh of k-points or wave vectors.

## Inelastic neutron scattering of polymorph S3

The phonons here are calculated in the learned interatomic potential that was used for the structure search.

A neutron that creates a phonon loses that phonon's energy, so the scattering at each momentum transfer Q maps the spectrum. For one mode of angular frequency ω and eigenvector e, the strength is |Σ b·exp(−Q·U·Q/2)·(Q·e)/√m|²·(n + 1)·ħ/(2ω). Σ runs over the primitive cell's N atoms, b is the natural element's coherent scattering length in pymatgen's table, U the atom's mean square displacement, m its mass and n the mode's occupation. The dynamical matrix is taken at Q with the atoms' positions in its phases, so e already holds the phase factor through which the atoms interfere. S(Q, E) is the sum of the strengths in an energy bin, averaged over the directions of Q, and divided by N and by the bin's width. Modes under 0.1 THz are left out.

### Polymorph S3

The phonons are the learned potential's, from a supercell of 1260 atoms. In each of 40 shells of Q, 0.25 1/Å thick, 100 vectors were drawn at random. The table gives S(Q, E) in thousandths of fm² per meV and atom, averaged over ranges of Q in 1/Å. Empty rows are skipped. Below the optical modes the scattering comes from few of the vectors, and is the least sure. Warming fills the low modes, but its thermal factor also weakens every one-phonon line, so the warm spectrum can lie under the cold one at high energies.

| Energy (meV) | 20 K, Q 0 to 2 | 20 K, Q 2 to 4 | 20 K, Q 4 to 6 | 20 K, Q 6 to 8 | 20 K, Q 8 to 10 | 300 K, Q 2 to 10 |
| --- | --- | --- | --- | --- | --- | --- |
| 0.0 to 2.6 | 3.0 | 45.1 | 90.4 | 191.1 | 272.0 | 783.8 |
| 2.6 to 5.2 | 4.4 | 48.8 | 110.5 | 207.7 | 324.3 | 542.6 |
| 5.2 to 7.8 | 4.8 | 44.8 | 111.1 | 209.8 | 325.3 | 340.4 |
| 7.8 to 10.4 | 4.3 | 47.3 | 115.0 | 212.2 | 325.5 | 285.0 |
| 10.4 to 13.0 | 3.2 | 43.4 | 108.4 | 194.0 | 307.0 | 233.4 |
| 13.0 to 15.6 | 3.3 | 37.0 | 90.4 | 166.1 | 260.4 | 171.6 |
| 15.6 to 18.2 | 3.0 | 27.7 | 72.8 | 128.0 | 198.9 | 121.8 |
| 18.2 to 20.8 | 3.5 | 26.3 | 70.1 | 129.4 | 195.9 | 109.4 |
| 20.8 to 23.4 | 2.6 | 18.9 | 50.7 | 92.8 | 143.2 | 73.4 |
| 23.4 to 26.0 | 1.4 | 7.5 | 19.3 | 35.4 | 55.7 | 25.4 |
| 26.0 to 28.6 | 3.5 | 16.2 | 43.8 | 78.9 | 122.3 | 53.8 |
| 28.6 to 31.2 | 2.0 | 9.7 | 24.3 | 46.6 | 70.9 | 28.1 |
| 31.2 to 33.9 | 1.6 | 6.4 | 16.9 | 29.8 | 47.4 | 19.0 |
| 36.5 to 39.1 | 1.9 | 8.8 | 27.4 | 43.9 | 69.3 | 22.5 |
| 39.1 to 41.7 | 0.1 | 0.4 | 1.4 | 2.3 | 3.4 | 1.2 |
| 44.3 to 46.9 | 0.1 | 0.6 | 2.2 | 3.7 | 4.8 | 2.0 |
| 46.9 to 49.5 | 0.3 | 1.4 | 4.7 | 7.5 | 11.1 | 4.3 |
| 49.5 to 52.1 | 0.8 | 3.5 | 11.6 | 20.4 | 28.5 | 9.8 |
| 52.1 to 54.7 | 0.3 | 2.0 | 6.1 | 10.5 | 14.9 | 5.4 |
| 54.7 to 57.3 | 0.4 | 1.6 | 5.7 | 9.7 | 13.6 | 5.0 |
| 57.3 to 59.9 | 0.3 | 1.8 | 5.0 | 9.9 | 14.1 | 4.8 |
| 59.9 to 62.5 | 0.1 | 0.6 | 1.8 | 3.3 | 4.8 | 1.6 |
| 62.5 to 65.1 | 0.1 | 0.6 | 1.4 | 2.8 | 3.6 | 1.3 |
| 65.1 to 67.7 | 0.0 | 0.0 | 0.1 | 0.2 | 0.2 | 0.1 |
| 80.7 to 83.3 | 0.1 | 0.4 | 1.1 | 1.9 | 2.7 | 0.8 |
| 83.3 to 85.9 | 0.2 | 1.3 | 2.7 | 5.7 | 7.5 | 2.2 |
| 127.6 to 130.2 | 0.1 | 0.8 | 1.6 | 3.1 | 4.0 | 1.1 |
| 130.2 to 132.8 | 0.1 | 0.9 | 1.7 | 4.2 | 4.7 | 1.3 |
| 132.8 to 135.4 | 0.1 | 0.6 | 1.1 | 2.5 | 3.4 | 0.9 |
| 135.4 to 138.0 | 0.0 | 0.2 | 0.4 | 0.8 | 1.2 | 0.3 |

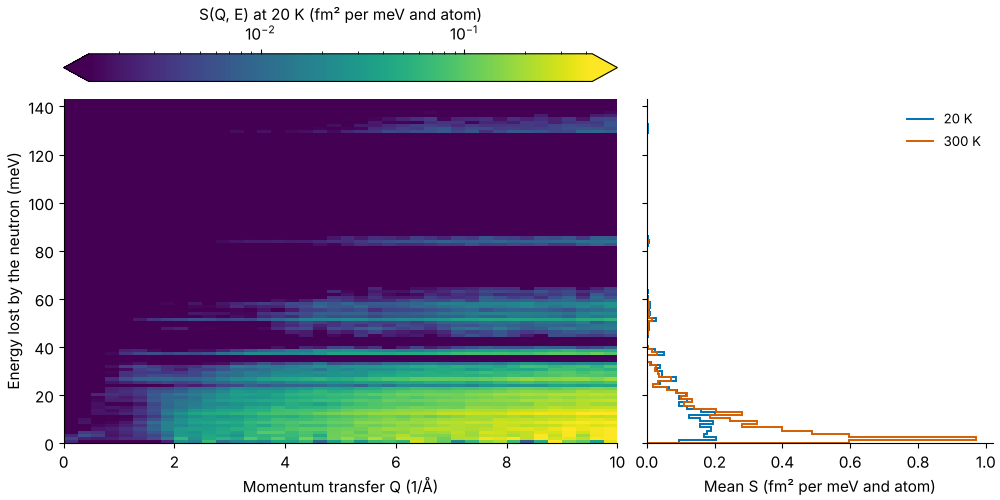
The coherent one-phonon scattering by a powder of S3 at 20 K (left, on a logarithmic scale), and its mean over Q from 2 to 10 1/Å at two temperatures (right). The speckle comes from sampling 100 vectors in each shell of Q.

These are the peaks of the mean spectrum at 20 K. A peak is a bin, 1.30 meV wide, that stands over three combined standard errors above the dip between it and any higher one. The search starts after the first bin that lies wholly above 0.1 THz, and at most the ten highest are listed. The spectrum is highest at 2.0 meV, with S = 0.2053 ±0.0133, but that bin doesn't pass this test, so the table omits it.

| Energy (meV) | THz | S (fm² per meV and atom) | Standard error of S over ten batches of directions |
| --- | --- | --- | --- |
| 8.5 | 2.05 | 0.1943 | ±0.0024 |
| 12.4 | 2.99 | 0.2008 | ±0.0022 |
| 17.6 | 4.25 | 0.1189 | ±0.0014 |
| 20.2 | 4.88 | 0.1159 | ±0.0012 |
| 26.7 | 6.45 | 0.0857 | ±0.0012 |
| 31.9 | 7.71 | 0.0380 | ±0.0008 |
| 37.1 | 8.97 | 0.0496 | ±0.0008 |
| 51.4 | 12.43 | 0.0259 | ±0.0002 |
| 54.0 | 13.06 | 0.0096 | ±0.0002 |
| 57.9 | 14.01 | 0.0106 | ±0.0003 |

### Limits

The bars cover the sampling alone. Incoherent scattering, absorption, scattering by several phonons and the modes' widths are left out, as is which Q and E an instrument can reach. No separate long-range electric term is added to the phonons, so the splitting of longitudinal from transverse optical modes is missing at Γ and rough near it.

## Local structure and the atoms' vibrations of polymorph S3

The phonons here are calculated in the learned interatomic potential that was used for the structure search.

Total scattering and X-ray absorption fine structure see distances between atoms, blurred by vibration. Neighbours tend to move together, so the blur is less than their separate motions would give. For two atoms joined by the unit vector d, the mean square relative displacement is σ² = d·U₁·d + d·U₂·d − 2⟨(d·u₁)(d·u₂)⟩, where U is an atom's own mean square displacement and the last term is summed over all the phonons with their phases.

### Polymorph S3

The phonons are the learned potential's, from a supercell of 1260 atoms and a mesh of 22×6×4 wave vectors. Distances are those of its static structure, with no thermal expansion.

#### Near contacts

Each row is a set of contacts that symmetry makes equal, in the first shell of its two elements. Two elements are listed if their shortest distance is within 1.25 times the larger of their nearest-neighbour distances. A shell ends at the widest gap in their distances that begins within 1.35 times the shortest. σ² is in Å². The last column is the share of the two atoms' separate motion at 300 K that their moving together removes.

| Pair | Length (Å) | In the primitive cell | σ² at 20 K | σ² at 100 K | σ² at 200 K | σ² at 300 K | σ² at 450 K | σ² at 600 K | Correlation |
| --- | --- | --- | --- | --- | --- | --- | --- | --- | --- |
| Si–O | 1.615 | 1 | 0.0018 | 0.0018 | 0.0018 | 0.0019 | 0.0020 | 0.0023 | 94% |
| Si–O | 1.620 | 1 | 0.0018 | 0.0018 | 0.0018 | 0.0019 | 0.0021 | 0.0024 | 94% |
| Si–O | 1.620 | 1 | 0.0018 | 0.0018 | 0.0018 | 0.0019 | 0.0021 | 0.0024 | 95% |
| Si–O | 1.621 | 1 | 0.0018 | 0.0018 | 0.0018 | 0.0019 | 0.0021 | 0.0024 | 95% |
| Si–O | 1.623 | 1 | 0.0018 | 0.0018 | 0.0018 | 0.0019 | 0.0021 | 0.0024 | 94% |
| Si–O | 1.624 | 1 | 0.0018 | 0.0018 | 0.0018 | 0.0019 | 0.0021 | 0.0024 | 94% |
| Si–Se | 2.251 | 1 | 0.0020 | 0.0020 | 0.0023 | 0.0027 | 0.0036 | 0.0046 | 91% |
| Si–Se | 2.256 | 1 | 0.0020 | 0.0020 | 0.0023 | 0.0028 | 0.0037 | 0.0047 | 91% |
| Si–Se | 2.260 | 1 | 0.0020 | 0.0020 | 0.0023 | 0.0028 | 0.0038 | 0.0048 | 93% |
| Si–Se | 2.262 | 1 | 0.0020 | 0.0021 | 0.0023 | 0.0029 | 0.0038 | 0.0048 | 88% |
| Si–Se | 2.262 | 1 | 0.0020 | 0.0020 | 0.0023 | 0.0028 | 0.0038 | 0.0048 | 90% |
| Si–Se | 2.263 | 1 | 0.0020 | 0.0020 | 0.0023 | 0.0028 | 0.0038 | 0.0048 | 90% |
| Si–Se | 2.267 | 1 | 0.0020 | 0.0021 | 0.0024 | 0.0029 | 0.0039 | 0.0049 | 91% |
| Si–Se | 2.269 | 1 | 0.0020 | 0.0021 | 0.0024 | 0.0029 | 0.0039 | 0.0050 | 94% |
| Si–Se | 2.271 | 1 | 0.0020 | 0.0021 | 0.0024 | 0.0029 | 0.0039 | 0.0049 | 92% |
| Si–Se | 2.272 | 1 | 0.0021 | 0.0021 | 0.0024 | 0.0030 | 0.0040 | 0.0051 | 89% |
| Si–Se | 2.275 | 1 | 0.0021 | 0.0021 | 0.0024 | 0.0030 | 0.0039 | 0.0050 | 90% |
| Si–Se | 2.276 | 1 | 0.0021 | 0.0021 | 0.0024 | 0.0030 | 0.0040 | 0.0051 | 92% |
| Si–Se | 2.278 | 2 | 0.0020 | 0.0020 | 0.0023 | 0.0029 | 0.0038 | 0.0048 | 85% |
| Si–Se | 2.279 | 2 | 0.0020 | 0.0020 | 0.0024 | 0.0029 | 0.0038 | 0.0048 | 85% |
| Si–Se | 2.280 | 2 | 0.0020 | 0.0021 | 0.0024 | 0.0029 | 0.0038 | 0.0049 | 86% |
| Si–Se | 2.281 | 2 | 0.0020 | 0.0021 | 0.0024 | 0.0029 | 0.0039 | 0.0049 | 88% |
| Si–Se | 2.284 | 2 | 0.0020 | 0.0021 | 0.0024 | 0.0029 | 0.0039 | 0.0050 | 86% |
| Si–Se | 2.284 | 2 | 0.0020 | 0.0021 | 0.0024 | 0.0029 | 0.0039 | 0.0049 | 85% |
| Si–Se | 2.294 | 2 | 0.0021 | 0.0021 | 0.0025 | 0.0031 | 0.0041 | 0.0052 | 84% |
| Si–Se | 2.299 | 2 | 0.0021 | 0.0022 | 0.0025 | 0.0031 | 0.0042 | 0.0053 | 85% |
| Si–Se | 2.301 | 2 | 0.0021 | 0.0022 | 0.0025 | 0.0031 | 0.0042 | 0.0054 | 82% |
| Zr–Se | 2.637 | 2 | 0.0019 | 0.0022 | 0.0033 | 0.0046 | 0.0066 | 0.0087 | 79% |
| Zr–Se | 2.638 | 2 | 0.0019 | 0.0022 | 0.0033 | 0.0045 | 0.0065 | 0.0086 | 76% |
| Zr–Se | 2.646 | 2 | 0.0019 | 0.0022 | 0.0032 | 0.0044 | 0.0064 | 0.0084 | 77% |
| Zr–Se | 2.647 | 2 | 0.0019 | 0.0023 | 0.0034 | 0.0048 | 0.0069 | 0.0091 | 75% |
| Zr–Se | 2.652 | 2 | 0.0020 | 0.0025 | 0.0038 | 0.0053 | 0.0076 | 0.0100 | 75% |
| Zr–Se | 2.654 | 2 | 0.0020 | 0.0025 | 0.0038 | 0.0053 | 0.0077 | 0.0101 | 76% |
| Zr–Se | 2.739 | 1 | 0.0020 | 0.0024 | 0.0036 | 0.0050 | 0.0073 | 0.0096 | 81% |
| Zr–Se | 2.744 | 1 | 0.0021 | 0.0025 | 0.0038 | 0.0054 | 0.0078 | 0.0103 | 80% |
| Zr–Se | 2.767 | 2 | 0.0021 | 0.0025 | 0.0038 | 0.0053 | 0.0077 | 0.0101 | 75% |
| Zr–Se | 2.768 | 1 | 0.0022 | 0.0027 | 0.0042 | 0.0059 | 0.0086 | 0.0113 | 82% |
| Zr–Se | 2.775 | 2 | 0.0021 | 0.0026 | 0.0039 | 0.0055 | 0.0079 | 0.0105 | 75% |
| Zr–Se | 2.777 | 1 | 0.0023 | 0.0029 | 0.0045 | 0.0064 | 0.0094 | 0.0124 | 76% |
| Zr–Se | 2.779 | 1 | 0.0023 | 0.0028 | 0.0044 | 0.0062 | 0.0090 | 0.0118 | 75% |
| Zr–Se | 2.781 | 2 | 0.0021 | 0.0026 | 0.0039 | 0.0055 | 0.0081 | 0.0106 | 75% |
| Zr–Se | 2.782 | 2 | 0.0023 | 0.0029 | 0.0046 | 0.0066 | 0.0096 | 0.0126 | 70% |
| Zr–Se | 2.787 | 1 | 0.0023 | 0.0029 | 0.0045 | 0.0064 | 0.0093 | 0.0123 | 77% |
| Zr–Se | 2.788 | 2 | 0.0023 | 0.0030 | 0.0047 | 0.0067 | 0.0098 | 0.0130 | 73% |
| Zr–Se | 2.794 | 2 | 0.0021 | 0.0026 | 0.0039 | 0.0055 | 0.0081 | 0.0106 | 74% |
| Zr–Se | 2.794 | 2 | 0.0022 | 0.0026 | 0.0040 | 0.0056 | 0.0082 | 0.0108 | 73% |
| Zr–Se | 2.795 | 2 | 0.0023 | 0.0029 | 0.0046 | 0.0065 | 0.0095 | 0.0126 | 71% |
| Zr–Se | 2.808 | 2 | 0.0022 | 0.0028 | 0.0043 | 0.0061 | 0.0089 | 0.0118 | 78% |
| Zr–Se | 2.812 | 2 | 0.0024 | 0.0031 | 0.0049 | 0.0070 | 0.0103 | 0.0136 | 74% |
| Zr–Se | 2.817 | 2 | 0.0024 | 0.0031 | 0.0049 | 0.0070 | 0.0102 | 0.0135 | 69% |
| Zr–Se | 2.818 | 2 | 0.0024 | 0.0031 | 0.0050 | 0.0071 | 0.0104 | 0.0137 | 72% |

Where a shell is narrow, a measurement sees its thermal σ² and the static variance of its lengths added together. By kind, and split at any gap of over 0.2 Å, these are:

| Pair | Contacts in the primitive cell | Mean length (Å) | Static variance (Å²) | Thermal σ² at 20 K (Å²) | At 300 K | Range of lengths (Å) | Range of σ² at 300 K |
| --- | --- | --- | --- | --- | --- | --- | --- |
| Si–O | 6 | 1.621 | 0.0000 | 0.0018 | 0.0019 | 1.615 to 1.624 | 0.0019 to 0.0019 |
| Si–Se | 30 | 2.278 | 0.0002 | 0.0020 | 0.0029 | 2.251 to 2.301 | 0.0027 to 0.0031 |
| Zr–Se | 42 | 2.748 | 0.0045 | 0.0021 | 0.0058 | 2.637 to 2.818 | 0.0044 to 0.0071 |

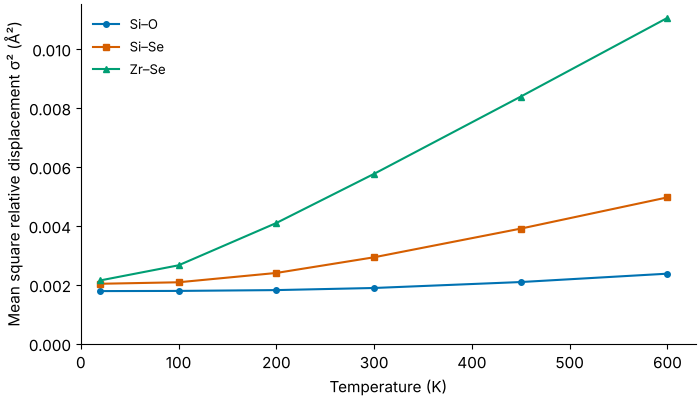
The mean σ² of each kind of near contact in S3. A stiff bond has a small value that rises slowly.

#### Pair distribution

Every pair within 13.5 Å adds a Gaussian of variance σ² at its distance. With ρᵢⱼ(r) the pairs of two elements per Å and per atom, each counted from both of its atoms, ρ the atoms per Å³ and w an element's weight, G(r) = Σ wᵢ·wⱼ·ρᵢⱼ(r)/(⟨w⟩²·r) − 4πr·ρ. Here ρ = 1/25.896. For X-rays w is taken as the atomic number, and for neutrons it is the natural element's scattering length in pymatgen's table. At 300 K, in 1/Å²:

| r (Å) | X-rays | neutrons |
| --- | --- | --- |
| 1.20 | −0.58 | −0.58 |
| 1.30 | −0.63 | −0.63 |
| 1.40 | −0.68 | −0.68 |
| 1.50 | −0.72 | −0.71 |
| 1.60 | −0.60 | −0.10 |
| 1.70 | −0.79 | −0.69 |
| 1.80 | −0.87 | −0.87 |
| 1.90 | −0.92 | −0.92 |
| 2.00 | −0.97 | −0.97 |
| 2.10 | −1.00 | −1.00 |
| 2.20 | −0.15 | 0.05 |
| 2.30 | 1.04 | 1.50 |
| 2.40 | −0.95 | −0.91 |
| 2.50 | −0.99 | −1.05 |
| 2.60 | 0.53 | 0.05 |
| 2.70 | 2.21 | 1.27 |
| 2.80 | 2.53 | 1.50 |
| 2.90 | −0.01 | −0.37 |
| 3.00 | −1.22 | −1.22 |
| 3.10 | −1.01 | −0.74 |
| 3.20 | −0.57 | 0.08 |
| 3.30 | 0.15 | 0.64 |
| 3.40 | 1.17 | 1.19 |
| 3.50 | 2.52 | 2.19 |
| 3.60 | 2.05 | 1.80 |
| 3.70 | 0.73 | 0.71 |
| 3.80 | 0.43 | 0.47 |
| 3.90 | 0.17 | 0.23 |
| 4.00 | 0.02 | 0.03 |
| 4.10 | 0.24 | 0.21 |
| 4.20 | 0.12 | 0.14 |
| 4.30 | −0.39 | −0.38 |
| 4.40 | −0.47 | −0.60 |
| 4.50 | −0.37 | −0.56 |
| 4.60 | −0.50 | −0.54 |
| 4.70 | −0.69 | −0.55 |
| 4.80 | −0.89 | −0.70 |
| 4.90 | −0.99 | −0.86 |
| 5.00 | −0.92 | −0.88 |
| 5.10 | −0.66 | −0.67 |
| 5.20 | −0.29 | −0.28 |
| 5.30 | −0.25 | −0.21 |
| 5.40 | −0.54 | −0.50 |
| 5.50 | −0.37 | −0.44 |
| 5.60 | 0.64 | 0.26 |
| 5.70 | 1.49 | 0.91 |
| 5.80 | 0.96 | 0.57 |
| 5.90 | 0.02 | −0.05 |
| 6.00 | −0.14 | −0.04 |
| 6.10 | 0.34 | 0.39 |
| 6.20 | 0.82 | 0.78 |
| 6.30 | 0.88 | 0.83 |
| 6.40 | 0.80 | 0.71 |
| 6.50 | 0.64 | 0.52 |
| 6.60 | 0.15 | 0.13 |
| 6.70 | −0.31 | −0.22 |
| 6.80 | −0.63 | −0.48 |
| 6.90 | −0.80 | −0.63 |
| 7.00 | −0.43 | −0.31 |
| 7.10 | 0.06 | 0.15 |
| 7.20 | −0.07 | 0.11 |
| 7.30 | −0.35 | −0.11 |
| 7.40 | −0.51 | −0.30 |
| 7.50 | −0.52 | −0.41 |
| 7.60 | −0.52 | −0.49 |
| 7.70 | −0.64 | −0.58 |
| 7.80 | −0.62 | −0.53 |
| 7.90 | −0.37 | −0.31 |
| 8.00 | −0.07 | −0.07 |

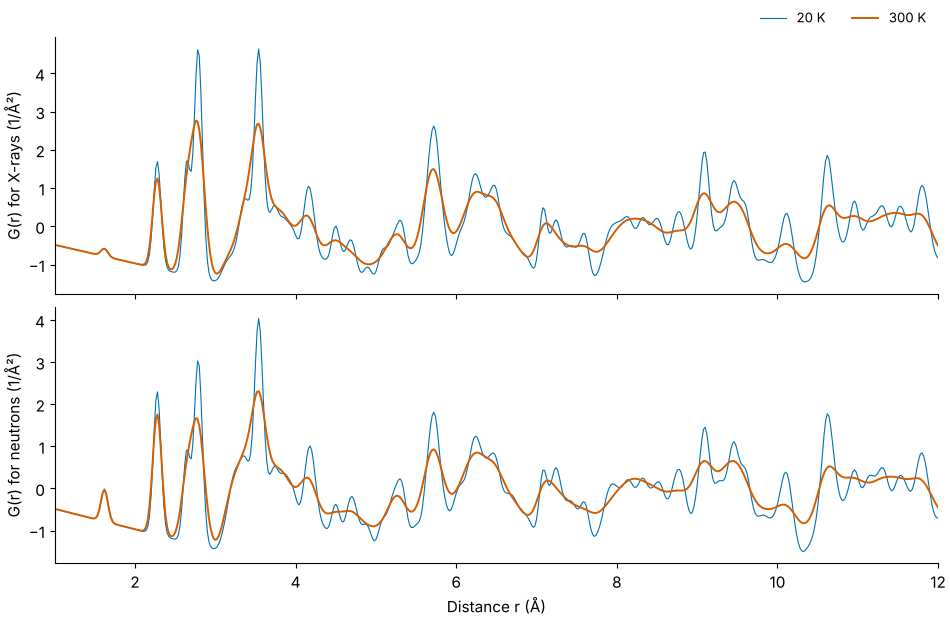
The reduced pair distribution function of S3 at 20 and 300 K, weighted for X-rays and for neutrons. The peaks' widths come from harmonic vibration alone, with no instrument's blur.

#### Kinetic energies and isotopes

An atom's kinetic energy K is half of its share of every mode's energy, and its mean force constant is its mass times its mean square angular frequency. K exceeds the classical 3kT/2 by an amount that, when hot, goes as the force constant over the mass, so among one element's sites the stiffest draws the heavy isotopes most. Modes too soft to count elsewhere are given their classical energy here. For a nominal isotope one unit heavier than the element's mean mass m, whether or not it has one, ln β = (K/kT − 3/2)/(m + 1), to first order in the mass. For the first site below at 300 K that is (59.447/25.852 − 1.5)/(16.00 + 1) = 47.03×10⁻³. Between two phases at equilibrium the difference of their 1000 ln β is the vibrational part of the fractionation, per thousand. In the heaviest elements the nucleus's size matters more.

| Element | Atoms | Nearest neighbour (Å) | K at 20 K (meV) | K at 300 K | K at 600 K | Force constant (N/m) | 1000 ln β at 300 K | At 600 K |
| --- | --- | --- | --- | --- | --- | --- | --- | --- |
| O | 1 | 1.621 | 44.168 | 59.447 | 89.942 | 341 | 47.03 | 14.09 |
| O | 1 | 1.615 | 44.334 | 59.769 | 90.207 | 350 | 47.76 | 14.39 |
| O | 1 | 1.620 | 44.114 | 59.442 | 89.949 | 342 | 47.02 | 14.10 |
| Si | 1 | 1.623 | 39.701 | 53.379 | 85.559 | 370 | 19.42 | 5.32 |
| Si | 1 | 1.615 | 40.005 | 53.625 | 85.717 | 378 | 19.75 | 5.43 |
| Si | 1 | 2.260 | 34.445 | 49.475 | 83.178 | 255 | 14.23 | 3.74 |
| Si | 1 | 1.620 | 39.945 | 53.541 | 85.657 | 375 | 19.63 | 5.39 |
| Si | 1 | 1.620 | 40.088 | 53.633 | 85.707 | 377 | 19.76 | 5.42 |
| Si | 1 | 2.251 | 34.747 | 49.638 | 83.268 | 259 | 14.44 | 3.80 |
| Si | 1 | 1.624 | 39.489 | 53.237 | 85.475 | 366 | 19.23 | 5.27 |
| Si | 1 | 1.621 | 39.859 | 53.496 | 85.630 | 374 | 19.57 | 5.37 |
| Si | 1 | 2.256 | 34.414 | 49.452 | 83.166 | 254 | 14.20 | 3.73 |
| Se | 1 | 2.262 | 14.757 | 41.051 | 78.715 | 146 | 1.10 | 0.28 |
| Se | 1 | 2.280 | 14.067 | 41.173 | 78.788 | 156 | 1.16 | 0.30 |
| Se | 1 | 2.276 | 14.590 | 41.010 | 78.693 | 143 | 1.08 | 0.28 |
| Se | 1 | 2.294 | 13.530 | 40.975 | 78.685 | 143 | 1.06 | 0.27 |
| Se | 1 | 2.260 | 14.488 | 41.042 | 78.714 | 146 | 1.10 | 0.28 |
| Se | 1 | 2.269 | 14.080 | 40.927 | 78.653 | 138 | 1.04 | 0.27 |
| Se | 1 | 2.652 | 14.650 | 40.824 | 78.590 | 130 | 0.99 | 0.25 |
| Se | 1 | 2.637 | 14.785 | 40.868 | 78.613 | 133 | 1.01 | 0.26 |
| Se | 1 | 2.281 | 13.965 | 41.141 | 78.771 | 154 | 1.14 | 0.29 |
| Se | 1 | 2.262 | 14.807 | 41.067 | 78.723 | 147 | 1.11 | 0.28 |
| Se | 1 | 2.279 | 14.044 | 41.176 | 78.790 | 156 | 1.16 | 0.30 |
| Se | 1 | 2.263 | 14.839 | 41.107 | 78.744 | 150 | 1.13 | 0.29 |
| Se | 1 | 2.301 | 13.585 | 40.952 | 78.671 | 141 | 1.05 | 0.27 |
| Se | 1 | 2.251 | 14.490 | 41.067 | 78.728 | 148 | 1.11 | 0.28 |
| Se | 1 | 2.275 | 14.717 | 41.056 | 78.718 | 147 | 1.10 | 0.28 |
| Se | 1 | 2.647 | 15.291 | 41.003 | 78.682 | 142 | 1.08 | 0.27 |
| Se | 1 | 2.646 | 14.767 | 40.852 | 78.605 | 132 | 1.00 | 0.25 |
| Se | 1 | 2.278 | 13.996 | 41.190 | 78.797 | 157 | 1.17 | 0.30 |
| Se | 1 | 2.272 | 14.522 | 40.966 | 78.671 | 141 | 1.06 | 0.27 |
| Se | 1 | 2.284 | 13.872 | 41.121 | 78.761 | 152 | 1.13 | 0.29 |
| Se | 1 | 2.271 | 14.677 | 41.045 | 78.712 | 146 | 1.10 | 0.28 |
| Se | 1 | 2.299 | 13.421 | 40.942 | 78.667 | 140 | 1.05 | 0.27 |
| Se | 1 | 2.256 | 14.622 | 41.079 | 78.733 | 149 | 1.11 | 0.28 |
| Se | 1 | 2.267 | 14.629 | 41.056 | 78.719 | 147 | 1.10 | 0.28 |
| Se | 1 | 2.654 | 14.778 | 40.860 | 78.609 | 132 | 1.01 | 0.25 |
| Se | 1 | 2.638 | 14.797 | 40.871 | 78.614 | 133 | 1.01 | 0.26 |
| Se | 1 | 2.284 | 13.803 | 41.106 | 78.753 | 151 | 1.13 | 0.29 |
| Zr | 1 | 2.652 | 16.009 | 41.331 | 78.852 | 188 | 1.07 | 0.27 |
| Zr | 1 | 2.637 | 16.195 | 41.378 | 78.876 | 192 | 1.09 | 0.28 |
| Zr | 1 | 2.647 | 16.106 | 41.359 | 78.866 | 191 | 1.08 | 0.27 |
| Zr | 1 | 2.646 | 16.379 | 41.434 | 78.905 | 196 | 1.11 | 0.28 |
| Zr | 1 | 2.654 | 15.934 | 41.311 | 78.842 | 187 | 1.06 | 0.27 |
| Zr | 1 | 2.638 | 16.320 | 41.413 | 78.894 | 194 | 1.11 | 0.28 |

### Limits

The motion is harmonic, so the peaks are symmetric. These values have no error bar of their own. No separate long-range electric term is added to the phonons, so the splitting of longitudinal from transverse optical modes is missing at Γ and rough near it.

## Optical properties of Zr2Si3Se9O in polymorph S3

It is one ordered structure, in space group P1.

#### Set-up

The cell has 45 atoms, and these vectors in Å, which fix the axes x, y and z and all fractional coordinates: a₁ = (3.5828, 0.0010, -0.0007); a₂ = (1.7902, 15.0389, 0.0081); a₃ = (1.7833, 0.9594, 22.1030). The ground state is that of r²SCAN+rVV10 in VASP, at 600 eV on a 5×1×1 mesh, with 288 valence electrons.

```
       N       E                     dE             d eps       ncg     rms          rms(c)
DAV:   1    -0.674927595434E+03   -0.67493E+03   -0.13016E+01  1424   0.114E+01    0.569E+00
DAV:   2    -0.674497114621E+03    0.43048E+00   -0.90400E-01  1584   0.387E+00    0.352E+00
DAV:   3    -0.674502650386E+03   -0.55358E-02   -0.57690E-01  1584   0.190E+00    0.130E+00
DAV:   4    -0.674498857727E+03    0.37927E-02   -0.74074E-02  1672   0.113E+00    0.364E-01
DAV:   5    -0.674498945969E+03   -0.88242E-04   -0.17584E-02  1576   0.371E-01    0.143E-01
DAV:   6    -0.674498728484E+03    0.21748E-03   -0.23411E-03  1664   0.181E-01    0.717E-02
DAV:   7    -0.674498773135E+03   -0.44651E-04   -0.10181E-03  1680   0.114E-01    0.375E-02
DAV:   8    -0.674498785823E+03   -0.12688E-04   -0.17370E-04  1440   0.646E-02    0.162E-02
DAV:   9    -0.674498823306E+03   -0.37483E-04   -0.96983E-05  1352   0.267E-02    0.123E-02
DAV:  10    -0.674498838700E+03   -0.15394E-04   -0.16356E-05  1040   0.210E-02    0.502E-03
DAV:  11    -0.674498858736E+03   -0.20036E-04   -0.19813E-05  1064   0.130E-02    0.288E-03
DAV:  12    -0.674498865139E+03   -0.64031E-05   -0.54622E-06   864   0.126E-02
   1 F= -.67449887E+03 E0= -.67449887E+03  d E =-.100019E-37
```

Its density was then held while many empty bands were found on other meshes. ε₂ is the sum of the squared dipoles of all the vertical transitions at each energy, broadened by Gaussians of 0.1 eV, since tetrahedra need too much memory in so large a cell. This treats electrons and holes as independent, so it has no excitons, no local fields and no transitions that need a phonon. These are the optical run's main settings.

```
ENCUT = 600
NBANDS = 474
ISMEAR = 0
SIGMA = 0.1
METAGGA = R2SCAN
LUSE_VDW = True
BPARAM = 11.95
CPARAM = 0.0093
ICHARG = 11
LOPTICS = True
OMEGAMAX = 120
NEDOS = 12001
CSHIFT = 1e-06
```

#### Convergence

Both meshes are moved off Γ by half a step, along each axis that has more than one point. A point that lies right on a light band's edge gives that edge too much weight. Here the edge isn't at Γ, so the mesh whose least direct gap is nearer the true one may overshoot, and the other fall short.

On the 7×1×1 mesh VASP's real part begins with the static tensor:

```
  frequency dependent      REAL DIELECTRIC FUNCTION (independent particle, no local field effects) density-density
     E(ev)        X           Y           Z
    0.000000    7.835420    5.996828    7.535705
```

On the 9×2×2 mesh VASP's real part begins with the static tensor:

```
  frequency dependent      REAL DIELECTRIC FUNCTION (independent particle, no local field effects) density-density
     E(ev)        X           Y           Z
    0.000000    8.388759    5.989306    7.502114
```

| Mesh | Distinct points | Bands | Complete to (eV) | Least direct gap (eV) | ε₁(0) along x | Along y | Along z | Mean |
| --- | --- | --- | --- | --- | --- | --- | --- | --- |
| 7×1×1 | 4 | 480 | 21.94 | 1.173 | 7.831 | 5.996 | 7.534 | 7.120 |
| 9×2×2 | 18 | 480 | 21.83 | 0.967 | 8.384 | 5.988 | 7.500 | 7.291 |

A run is complete up to its top band's lowest level, measured from the valence top. VASP rounds the number of bands up to suit its processors, so two meshes can have unlike numbers. The finer mesh is the one used from here on. As a check, the static limit was also summed directly from the dipoles at the mesh's points, as ε = 1 + (8π e²/V) Σ w r²/ΔE, where r² is the squared dipole as a mean over x, y and z, with e² = 14.400 eV Å, V = 1190.89 Å³ and w each point's weight with its spins. That gives 7.290, against 7.293 from VASP. Up to 19 eV, where both runs are complete, this sum is 7.052 on the coarser mesh and 7.222 on the finer. The table shows how this sum and the oscillator strengths build up with the transitions' energy.

| Up to (eV) | ε₁(0) so far | Electrons' worth of strength |
| --- | --- | --- |
| 1 | 1.003 | 0.00 |
| 2 | 1.533 | 1.04 |
| 3 | 2.249 | 5.05 |
| 4 | 2.964 | 12.77 |
| 5 | 4.086 | 32.46 |
| 6 | 5.014 | 56.64 |
| 7 | 5.649 | 79.53 |
| 8 | 6.074 | 100.06 |
| 10 | 6.651 | 139.82 |
| 12 | 6.957 | 171.15 |
| 14 | 7.105 | 192.36 |
| 16 | 7.175 | 205.82 |
| 18 | 7.211 | 214.70 |
| 20 | 7.231 | 221.05 |
| 22 | 7.244 | 225.92 |
| 24 | 7.252 | 229.33 |
| 26 | 7.255 | 231.14 |
| 28 | 7.256 | 231.97 |
| 30 | 7.261 | 235.63 |
| all | 7.290 | 263.39 |

A complete set of bands would give about the cell's 288 electrons, so 25 are missing, all in transitions above 21.83 eV. One electron's strength at the energy ΔE adds (4π e² ħ²/mV)/ΔE² = 1.16 eV²/ΔE² to the static permittivity. So the permittivity here is too low, by at most 25 × 1.16/21.83² = 0.06, and by less as far as those transitions lie higher.

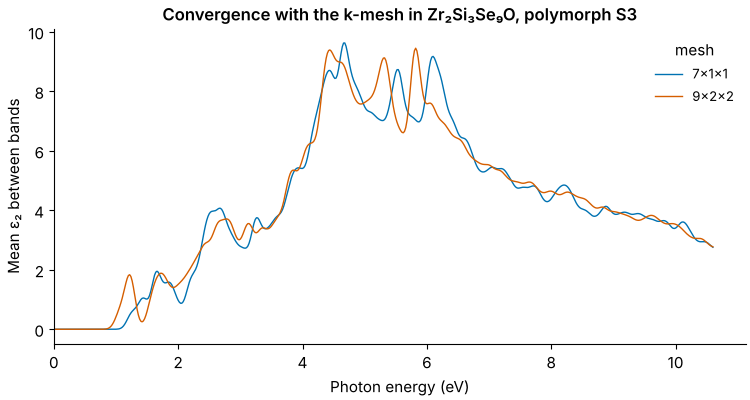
The mean ε₂ of transitions between bands on each k-mesh, as calculated, with no shift and no further smoothing.

#### The gap

The band edges were sought on the finer mesh and in a further run at the held density, at Γ and at the band edges' own points. These are VASP's levels in eV round the gap, where the edges and the least direct gap lie.

```
 k-point     2 :       0.0000    0.0000    0.0000
  band No.  band energies     occupation
    143       2.7928      2.00000
    144       2.8119      2.00000
    145       3.4650      0.00000
    146       3.5054      0.00000
 k-point     3 :       0.0000    0.5000    0.0000
  band No.  band energies     occupation
    143       2.7929      2.00000
    144       2.8111      2.00000
    145       3.4271      0.00000
    146       3.4881      0.00000
```

So r²SCAN+rVV10 has the valence top at Γ and the conduction bottom at (0, 0.5, 0), and its gap is 3.4271 − 2.8119 = 0.615 eV. The least direct gap is 0.616 eV, at (0, 0.5, 0).

A semilocal functional tends to make gaps too narrow, so the levels were calculated again in the hybrid HSE06. A gap needs fewer k-points than a spectrum does. It was run at 500 eV on a 6×2×1 mesh, with the band edges' own points added at no weight where the mesh lacks them. r²SCAN was run first with the same settings and no rVV10, to give the starting orbitals and a gap to compare with.

```
 k-point     1 :       0.0000    0.0000    0.0000
  band No.  band energies     occupation
    143       2.7968      2.00000
    144       2.8141      2.00000
    145       3.4920      0.00000
    146       3.5318      0.00000
 k-point     5 :       0.0000    0.5000    0.0000
  band No.  band energies     occupation
    143       2.7971      2.00000
    144       2.8132      2.00000
    145       3.4551      0.00000
    146       3.5137      0.00000
```

Its gap is 3.4551 − 2.8141 = 0.641 eV, and its least direct gap among these few points 0.642 eV. The hybrid then took these settings and cycles.

```
ENCUT = 500
NBANDS = 176
GGA = PE
LHFCALC = True
HFSCREEN = 0.20787
PRECFOCK = Fast
```

```
       N       E                     dE             d eps       ncg     rms          rms(c)
DAV:   1    -0.316556810100E+03   -0.31656E+03   -0.12374E+01  3168   0.997E+00    0.328E+00
DAV:   2    -0.316680487344E+03   -0.12368E+00   -0.56946E-01  4120   0.211E+00    0.293E+00
DAV:   3    -0.316681621353E+03   -0.11340E-02   -0.49155E-02  4088   0.617E-01    0.230E+00
DAV:   4    -0.316681899581E+03   -0.27823E-03   -0.18960E-02  3600   0.337E-01    0.180E+00
DAV:   5    -0.316685370536E+03   -0.34710E-02   -0.11346E-02  3888   0.268E-01    0.140E+00
DAV:   6    -0.316689011903E+03   -0.36414E-02   -0.38966E-03  2880   0.166E-01    0.108E+00
DAV:   7    -0.316692026108E+03   -0.30142E-02   -0.20105E-03  1872   0.131E-01    0.835E-01
DAV:   8    -0.316693900581E+03   -0.18745E-02   -0.13015E-03  1904   0.138E-01    0.645E-01
DAV:   9    -0.316695306896E+03   -0.14063E-02   -0.10131E-03  1760   0.124E-01    0.501E-01
DAV:  10    -0.316696174582E+03   -0.86769E-03   -0.64756E-04  1712   0.113E-01    0.389E-01
DAV:  11    -0.316696901020E+03   -0.72644E-03   -0.51813E-04  1712   0.952E-02    0.304E-01
DAV:  12    -0.316697221765E+03   -0.32074E-03   -0.24939E-04  1712   0.782E-02
   1 F= -.31669722E+03 E0= -.31669722E+03  d E =-.367361E-31
```

These are its levels at every point that was run.

```
 k-point     1 :       0.0000    0.0000    0.0000
  band No.  band energies     occupation
    143       2.5720      2.00000
    144       2.5892      2.00000
    145       3.6531      0.00000
    146       3.6942      0.00000
 k-point     2 :       0.1667    0.0000    0.0000
  band No.  band energies     occupation
    143       1.7474      2.00000
    144       1.8881      2.00000
    145       4.3844      0.00000
    146       4.4301      0.00000
 k-point     3 :       0.3333    0.0000    0.0000
  band No.  band energies     occupation
    143       1.5593      2.00000
    144       1.6752      2.00000
    145       4.3912      0.00000
    146       4.4449      0.00000
 k-point     4 :       0.5000    0.0000    0.0000
  band No.  band energies     occupation
    143       1.4514      2.00000
    144       1.4758      2.00000
    145       4.2137      0.00000
    146       4.3259      0.00000
 k-point     5 :       0.0000    0.5000    0.0000
  band No.  band energies     occupation
    143       2.5723      2.00000
    144       2.5882      2.00000
    145       3.6100      0.00000
    146       3.6714      0.00000
 k-point     6 :       0.1667    0.5000    0.0000
  band No.  band energies     occupation
    143       1.7307      2.00000
    144       1.8922      2.00000
    145       4.3703      0.00000
    146       4.4257      0.00000
 k-point     7 :       0.3333    0.5000    0.0000
  band No.  band energies     occupation
    143       1.5740      2.00000
    144       1.6831      2.00000
    145       4.3858      0.00000
    146       4.4361      0.00000
 k-point     8 :       0.5000    0.5000    0.0000
  band No.  band energies     occupation
    143       1.4265      2.00000
    144       1.4920      2.00000
    145       4.2117      0.00000
    146       4.3355      0.00000
```

The valence top lies at Γ and the conduction bottom at (0, 0.5, 0), so the gap is 3.6100 − 2.5892 = 1.021 eV. Among these points the least direct gap is 1.022 eV, at (0, 0.5, 0). At the same settings the hybrid thus changes the gap by +0.380 eV. Those settings, with no rVV10, a lower cutoff and fewer points, take the gap from r²SCAN+rVV10's 0.615 to 0.641 eV, which no error bar here covers. Against the gap of the spectrum's own bands, HSE06's lies 1.0208 − 0.6152 = 0.4056 eV higher. Moving all their empty levels up by that puts their least direct gap at 0.616 + 0.406 = 1.02 eV.

For an error bar both were run again on a 4×1×1 mesh. First r²SCAN, then HSE06:

```
 k-point     1 :       0.0000    0.0000    0.0000
  band No.  band energies     occupation
    143       2.8038      2.00000
    144       2.8233      2.00000
    145       3.4925      0.00000
    146       3.5342      0.00000
 k-point     4 :       0.0000    0.5000    0.0000
  band No.  band energies     occupation
    143       2.8038      2.00000
    144       2.8226      2.00000
    145       3.4555      0.00000
    146       3.5167      0.00000
```

```
 k-point     1 :       0.0000    0.0000    0.0000
  band No.  band energies     occupation
    143       2.5638      2.00000
    144       2.5815      2.00000
    145       3.6644      0.00000
    146       3.7072      0.00000
 k-point     4 :       0.0000    0.5000    0.0000
  band No.  band energies     occupation
    143       2.5640      2.00000
    144       2.5807      2.00000
    145       3.6209      0.00000
    146       3.6846      0.00000
```

Here the gaps are 3.4555 − 2.8233 = 0.632 eV and 3.6209 − 2.5815 = 1.039 eV, so the hybrid's change is +0.407 eV. HSE06's gaps on the two meshes differ by |1.0208 − 1.0394| = 0.0186 eV.

Heavy atoms' orbitals make up part of the band edges, so r²SCAN was also run with spinors and spin–orbit coupling, self-consistently on a 4×1×1 mesh with the band edges' own points added. Without the coupling it gave edges that are already printed above. These are the edges with it, where each level holds one electron.

```
 k-point     1 :       0.0000    0.0000    0.0000
  band No.  band energies     occupation
    285       2.8207      1.00000
    286       2.8207      1.00000
    287       2.8443      1.00000
    288       2.8443      1.00000
    289       3.4969      0.00000
    290       3.4969      0.00000
    291       3.5382      0.00000
    292       3.5382      0.00000
 k-point     5 :       0.0000    0.5000    0.0000
  band No.  band energies     occupation
    285       2.8215      1.00000
    286       2.8215      1.00000
    287       2.8424      1.00000
    288       2.8424      1.00000
    289       3.4601      0.00000
    290       3.4601      0.00000
    291       3.5204      0.00000
    292       3.5204      0.00000
```

The gap goes from 3.4555 − 2.8233 = 0.632 eV to 3.4601 − 2.8443 = 0.616 eV, a change of -0.016 eV. Added to HSE06's gap, that gives 1.00 eV. The spectrum below leaves the coupling out.

#### Which transitions are allowed

A transition's oscillator strength along an axis is f = ΔE |r|² / (ħ²/2m), with r the dipole between its two states, read from VASP's file WAVEDER. It is added up over degenerate levels, for one spin. ħ²/2m is 3.810 eV Å². Here and below, physical constants are CODATA's. V1 is the highest filled band and C1 the lowest empty one. Here a transition counts as allowed if f reaches 0.05 along some axis, as forbidden if it stays under 0.001, and as weak in between. These are the lowest at the points of the further run, among those from at most the 11 highest filled bands to at most the 7 lowest empty ones, with r²SCAN+rVV10's own energies.

At (-0.056, 0.25, 0.25):

| ΔE (eV) | From | To | r² along x, y, z (Å²) | f along x | f along y | f along z | Kind |
| --- | --- | --- | --- | --- | --- | --- | --- |
| 0.968 | V1 (Se p 86%) | C1 (Zr d 59% and Se p 27%) | 0.0059, 0.0170, 0.0067 | 0.0015 | 0.0043 | 0.0017 | weak |
| 0.986 | V2 (Se p 86%) | C1 (Zr d 59% and Se p 27%) | 0.0018, 0.0178, 0.0008 | 0.0004 | 0.0046 | 0.0002 | weak |
| 1.028 | V3 (Se p 86%) | C1 (Zr d 59% and Se p 27%) | 0.2192, 0.0923, 0.0006 | 0.0592 | 0.0249 | 0.0002 | allowed |
| 1.037 | V1 (Se p 86%) | C2 (Zr d 60% and Se p 24%) | 0.3042, 0.0335, 0.0013 | 0.0828 | 0.0091 | 0.0004 | allowed |
| 1.055 | V2 (Se p 86%) | C2 (Zr d 60% and Se p 24%) | 0.1217, 0.0041, 0.0028 | 0.0337 | 0.0011 | 0.0008 | weak |
| 1.097 | V3 (Se p 86%) | C2 (Zr d 60% and Se p 24%) | 0.2657, 0.0047, 0.0083 | 0.0765 | 0.0014 | 0.0024 | allowed |
| 1.103 | V1 (Se p 86%) | C3 (Zr d 59% and Se p 27%) | 0.0965, 0.0080, 0.0172 | 0.0279 | 0.0023 | 0.0050 | weak |
| 1.122 | V2 (Se p 86%) | C3 (Zr d 59% and Se p 27%) | 0.1664, 0.0386, 0.0255 | 0.0490 | 0.0114 | 0.0075 | weak |
| 1.162 | V1 (Se p 86%) | C4 (Zr d 60% and Se p 24%) | 0.5648, 0.0011, 0.0012 | 0.1723 | 0.0003 | 0.0004 | allowed |
| 1.164 | V3 (Se p 86%) | C3 (Zr d 59% and Se p 27%) | 0.2681, 0.0085, 0.0032 | 0.0819 | 0.0026 | 0.0010 | allowed |
| 1.181 | V2 (Se p 86%) | C4 (Zr d 60% and Se p 24%) | 0.0621, 0.0017, 0.0007 | 0.0192 | 0.0005 | 0.0002 | weak |
| 1.202 | V1 (Se p 86%) | C5 (Zr d 60% and Se p 23%) | 0.1654, 0.0024, 0.0004 | 0.0522 | 0.0008 | 0.0001 | allowed |

At Γ:

| ΔE (eV) | From | To | r² along x, y, z (Å²) | f along x | f along y | f along z | Kind |
| --- | --- | --- | --- | --- | --- | --- | --- |
| 0.653 | V1 (Se p 92%) | C1 (Zr d 59% and Se p 24%) | 0.0216, 0.0000, 0.0000 | 0.0037 | 0.0000 | 0.0000 | weak |
| 0.672 | V2 (Se p 92%) | C1 (Zr d 59% and Se p 24%) | 0.0198, 0.0000, 0.0000 | 0.0035 | 0.0000 | 0.0000 | weak |
| 0.693 | V1 (Se p 92%) | C2 (Zr d 60% and Se p 22%) | 2.6118, 0.0000, 0.0001 | 0.4754 | 0.0000 | 0.0000 | allowed |
| 0.713 | V2 (Se p 92%) | C2 (Zr d 60% and Se p 22%) | 0.7903, 0.0000, 0.0001 | 0.1478 | 0.0000 | 0.0000 | allowed |
| 0.715 | V3 (Se p 92%) | C1 (Zr d 59% and Se p 24%) | 3.4006, 0.0001, 0.0001 | 0.6379 | 0.0000 | 0.0000 | allowed |
| 0.741 | V1 (Se p 92%) | C3 (Zr d 63% and Se p 15%) | 6.0209, 0.0000, 0.0000 | 1.1707 | 0.0000 | 0.0000 | allowed |
| 0.755 | V3 (Se p 92%) | C2 (Zr d 60% and Se p 22%) | 0.2047, 0.0000, 0.0000 | 0.0406 | 0.0000 | 0.0000 | weak |
| 0.760 | V2 (Se p 92%) | C3 (Zr d 63% and Se p 15%) | 0.1123, 0.0000, 0.0000 | 0.0224 | 0.0000 | 0.0000 | weak |
| 0.764 | V1 (Se p 92%) | C4 (Zr d 58% and Se p 22%) | 0.3791, 0.0000, 0.0000 | 0.0760 | 0.0000 | 0.0000 | allowed |
| 0.783 | V2 (Se p 92%) | C4 (Zr d 58% and Se p 22%) | 0.0334, 0.0000, 0.0000 | 0.0069 | 0.0000 | 0.0000 | weak |
| 0.802 | V3 (Se p 92%) | C3 (Zr d 63% and Se p 15%) | 5.1914, 0.0000, 0.0000 | 1.0933 | 0.0000 | 0.0000 | allowed |
| 0.826 | V3 (Se p 92%) | C4 (Zr d 58% and Se p 22%) | 2.4943, 0.0000, 0.0000 | 0.5407 | 0.0000 | 0.0000 | allowed |

At (0, 0.5, 0):

| ΔE (eV) | From | To | r² along x, y, z (Å²) | f along x | f along y | f along z | Kind |
| --- | --- | --- | --- | --- | --- | --- | --- |
| 0.616 | V1 (Se p 92%) | C1 (Zr d 60% and Se p 24%) | 0.1041, 0.0000, 0.0000 | 0.0168 | 0.0000 | 0.0000 | weak |
| 0.634 | V2 (Se p 92%) | C1 (Zr d 60% and Se p 24%) | 0.0118, 0.0000, 0.0000 | 0.0020 | 0.0000 | 0.0000 | weak |
| 0.677 | V1 (Se p 92%) | C2 (Zr d 60% and Se p 20%) | 1.5202, 0.0001, 0.0000 | 0.2701 | 0.0000 | 0.0000 | allowed |
| 0.677 | V3 (Se p 92%) | C1 (Zr d 60% and Se p 24%) | 1.7716, 0.0001, 0.0001 | 0.3146 | 0.0000 | 0.0000 | allowed |
| 0.695 | V2 (Se p 92%) | C2 (Zr d 60% and Se p 20%) | 1.3070, 0.0000, 0.0001 | 0.2385 | 0.0000 | 0.0000 | allowed |
| 0.738 | V3 (Se p 92%) | C2 (Zr d 60% and Se p 20%) | 1.4267, 0.0000, 0.0000 | 0.2762 | 0.0000 | 0.0000 | allowed |
| 0.740 | V1 (Se p 92%) | C3 (Zr d 62% and Se p 21%) | 0.2882, 0.0000, 0.0000 | 0.0560 | 0.0000 | 0.0000 | allowed |
| 0.758 | V2 (Se p 92%) | C3 (Zr d 62% and Se p 21%) | 0.8077, 0.0000, 0.0000 | 0.1608 | 0.0000 | 0.0000 | allowed |
| 0.800 | V1 (Se p 92%) | C4 (Zr d 62% and Se p 17%) | 7.3307, 0.0000, 0.0000 | 1.5391 | 0.0000 | 0.0000 | allowed |
| 0.801 | V3 (Se p 92%) | C3 (Zr d 62% and Se p 21%) | 5.3776, 0.0000, 0.0000 | 1.1303 | 0.0000 | 0.0000 | allowed |
| 0.818 | V2 (Se p 92%) | C4 (Zr d 62% and Se p 17%) | 0.1126, 0.0000, 0.0000 | 0.0242 | 0.0000 | 0.0000 | weak |
| 0.838 | V1 (Se p 92%) | C5 (Zr d 61% and Se p 17%) | 0.3159, 0.0000, 0.0000 | 0.0695 | 0.0000 | 0.0000 | allowed |

The lowest transition, at (0, 0.5, 0), goes from Se p 92% to Zr d 60% and Se p 24%. It is weak, with f = 0.017 along x. The lowest allowed one at the points listed lies 0.061 eV higher, at (0, 0.5, 0).

#### The spectrum

These are rows of VASP's imaginary part, every 0.1 eV and then every 0.5, on the 9×2×2 mesh, from just under the gap, before any shift.

```
  frequency dependent IMAGINARY DIELECTRIC FUNCTION (independent particle, no local field effects) density-density
     E(ev)      X         Y         Z
    0.400000    0.000000    0.000000    0.000000
    0.500000    0.000000    0.000000    0.000000
    0.600000    0.000000    0.000000    0.000000
    0.700000    0.000024    0.000014    0.000003
    0.800000    0.004216    0.001763    0.000318
    0.900000    0.145436    0.041990    0.004944
    1.000000    1.040955    0.191101    0.023803
    1.100000    2.840775    0.182275    0.056748
    1.200000    5.274342    0.080129    0.055608
    1.300000    3.412453    0.050333    0.044512
    1.400000    0.614336    0.056006    0.156495
    1.500000    0.633019    0.235257    0.905161
    1.600000    1.787075    0.514690    1.996776
    1.700000    2.678141    0.687694    2.304322
    1.800000    2.842398    0.504704    1.786018
    1.900000    2.372050    0.332578    1.503524
    2.000000    2.702066    0.364232    1.445375
    2.100000    2.534657    0.652859    1.992273
    2.200000    2.181523    1.133085    2.908929
    2.300000    2.397442    1.422563    3.514013
    2.400000    2.537492    1.684178    4.220407
    2.500000    2.314097    2.125173    4.469229
    2.600000    2.176803    2.764256    5.313255
    2.700000    2.523745    2.774224    5.703798
    2.800000    3.254915    2.480924    5.399912
    2.900000    3.345575    2.223910    4.281652
    3.000000    3.020774    2.146320    3.935761
    3.100000    3.033891    2.269397    5.176212
    3.200000    2.971941    2.233463    4.899439
    3.300000    3.215278    2.419545    4.308427
    3.400000    3.431127    2.661570    4.056618
    3.500000    3.847149    3.073188    3.456213
    3.600000    4.705107    3.073566    3.559660
    3.700000    5.794881    3.138401    4.078530
    3.800000    7.612496    3.361600    4.696356
    3.900000    7.918236    3.462490    4.618444
    4.000000    8.108748    3.955692    5.087374
    4.100000    8.159747    4.664171    5.818280
    4.200000    7.477953    5.135465    6.557347
    4.300000    9.035342    6.138319    8.073430
    4.400000   11.910566    7.039414    8.917501
    4.500000   12.469636    6.757407    8.403472
    4.600000   12.768833    6.267407    7.885658
    4.700000   12.318267    6.227721    7.517627
    4.800000   10.055642    6.202254    7.743709
    4.900000    8.883737    5.923679    7.976231
    5.000000    8.913336    5.780958    8.163767
    5.100000   10.039905    5.623896    7.725751
    5.200000   12.468858    5.569977    6.923886
    5.300000   15.182880    5.493649    6.727053
    5.400000   12.874456    5.425285    6.740480
    5.500000    9.461483    5.213812    6.596010
    5.600000    7.895652    5.216149    6.762829
    5.700000    9.678329    5.469138    7.003639
    5.800000   14.632883    5.825718    7.647614
    5.900000   11.327404    5.846807    8.055315
    6.000000    8.900893    5.504829    8.357083
    6.100000    8.221463    5.699305    8.612989
    6.200000    6.273491    6.089336    8.854833
    6.300000    5.701072    6.056692    8.851353
    6.400000    5.381407    5.997806    8.311153
    6.500000    5.237779    5.852269    8.138767
    6.600000    4.992101    5.528607    8.032775
    6.700000    4.374815    5.159326    7.974390
    6.800000    4.044715    4.972903    7.890401
    6.900000    4.118939    4.927102    7.617981
    7.000000    4.219266    5.005073    7.367631
    7.100000    4.272474    5.103608    6.805729
    7.200000    4.422236    4.981932    6.512000
    7.300000    4.533822    4.665495    6.051564
    7.400000    4.444157    4.649716    5.820918
    7.500000    4.229949    4.733104    5.788651
    7.600000    4.232190    4.816492    5.755012
    7.700000    4.167729    4.950825    5.612951
    7.800000    3.916880    4.900751    5.245371
    7.900000    4.157202    4.774079    4.882598
    8.000000    4.440195    4.785264    4.680926
    8.100000    4.073062    5.030340    4.499402
    8.200000    3.977692    5.168784    4.571539
    8.300000    3.966833    5.199632    4.625361
    8.400000    4.046625    4.894366    4.513762
    8.500000    4.159979    4.703182    4.381504
    8.600000    3.872274    4.854308    4.096897
    8.700000    3.449379    4.924725    3.925922
    8.800000    3.387533    5.019077    3.906700
    8.900000    3.314627    4.970471    3.827467
    9.000000    3.255635    4.909788    3.716280
    9.100000    3.153728    4.973642    3.556899
    9.200000    3.187363    4.959552    3.376493
    9.300000    3.140624    4.908535    3.214694
    9.400000    2.989831    4.841491    3.151180
    9.500000    3.092590    4.994027    3.132146
    9.600000    3.273356    5.089784    3.113890
    9.700000    3.157133    4.956588    3.123351
    9.800000    3.104595    4.627715    3.020824
    9.900000    3.455049    4.301870    2.873836
   10.000000    3.599876    4.245967    2.746865
   10.100000    3.189349    4.271748    2.687005
   10.200000    2.667388    4.226617    2.633436
   10.300000    2.435332    4.153716    2.588125
   10.400000    2.395960    4.154334    2.588551
   10.500000    2.264970    3.925660    2.575195
   10.600000    2.229369    3.565542    2.538290
   11.000000    2.324803    3.046064    2.379090
   11.500000    2.043487    2.787894    2.077971
   12.000000    1.643642    2.583126    1.620894
   12.500000    1.502261    2.304258    1.521484
   13.000000    1.225860    1.970003    1.318293
   13.500000    1.137934    1.483822    1.220668
   14.000000    0.991118    1.079390    1.031209
   14.500000    0.908010    0.897780    0.922380
   15.000000    0.858124    0.768842    0.824737
   15.500000    0.836891    0.631755    0.695871
   16.000000    0.674580    0.584086    0.649355
   16.500000    0.554382    0.513920    0.534259
   17.000000    0.458936    0.469301    0.460957
   17.500000    0.400507    0.413446    0.415267
   18.000000    0.359811    0.355436    0.357953
   18.500000    0.339378    0.327843    0.343750
   19.000000    0.310625    0.284227    0.308366
   19.500000    0.267330    0.267995    0.285012
   20.000000    0.246324    0.240202    0.264816
   20.500000    0.222345    0.226411    0.249492
   21.000000    0.197771    0.210302    0.222821
   21.500000    0.178597    0.191606    0.205219
```

Every transition under 30 eV was moved up by the 0.406 eV that brings the gap to HSE06's, with its dipole kept, and ε₁ was found again. That takes the mean static permittivity from 7.29 to 6.74, with principal values from 5.50 to 7.65.

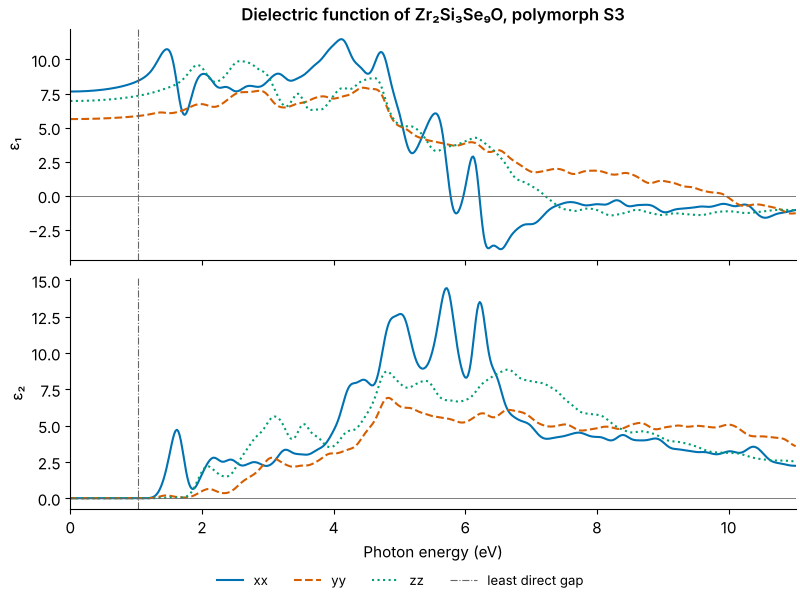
The real (top) and imaginary (bottom) diagonal parts of the dielectric tensor from independent transitions in r²SCAN+rVV10, moved up by 0.41 eV to HSE06's gap, smoothed by 0.05 eV.

The table gives the tensor that results, in the axes above, each value as a mean over 0.02 eV. The complex index is n + ik = √ε, the absorption coefficient is α = 4πk/λ, and the reflectance face on is |(√ε − 1)/(√ε + 1)|². In the table n, k and α are those of the mean of the tensor's diagonal, and R is the mean over its three principal polarisations.

| Energy (eV) | ε₁ xx | ε₁ yy | ε₁ zz | ε₁ xy | ε₁ xz | ε₁ yz | ε₂ xx | ε₂ yy | ε₂ zz | ε₂ xy | ε₂ xz | ε₂ yz | n | k | α (1/µm) | R (%) |
| --- | --- | --- | --- | --- | --- | --- | --- | --- | --- | --- | --- | --- | --- | --- | --- | --- |
| 0.0 | 7.65 | 5.62 | 6.95 | 0.00 | 0.00 | 0.43 | 0.00 | 0.00 | 0.00 | 0.00 | 0.00 | 0.00 | 2.596 | 0.000 | 0.00 | 19.6 |
| 0.1 | 7.65 | 5.63 | 6.95 | 0.00 | 0.00 | 0.43 | 0.00 | 0.00 | 0.00 | 0.00 | 0.00 | 0.00 | 2.597 | 0.000 | 0.00 | 19.6 |
| 0.2 | 7.67 | 5.63 | 6.96 | 0.00 | 0.00 | 0.43 | 0.00 | 0.00 | 0.00 | 0.00 | 0.00 | 0.00 | 2.599 | 0.000 | 0.00 | 19.6 |
| 0.3 | 7.69 | 5.64 | 6.98 | 0.00 | 0.00 | 0.43 | 0.00 | 0.00 | 0.00 | 0.00 | 0.00 | 0.00 | 2.602 | 0.000 | 0.00 | 19.6 |
| 0.4 | 7.73 | 5.65 | 7.00 | 0.00 | 0.00 | 0.43 | 0.00 | 0.00 | 0.00 | 0.00 | 0.00 | 0.00 | 2.607 | 0.000 | 0.00 | 19.7 |
| 0.5 | 7.78 | 5.67 | 7.03 | 0.00 | 0.00 | 0.43 | 0.00 | 0.00 | 0.00 | 0.00 | 0.00 | 0.00 | 2.613 | 0.000 | 0.00 | 19.8 |
| 0.6 | 7.85 | 5.69 | 7.07 | 0.00 | 0.00 | 0.44 | 0.00 | 0.00 | 0.00 | 0.00 | 0.00 | 0.00 | 2.621 | 0.000 | 0.00 | 19.9 |
| 0.7 | 7.94 | 5.72 | 7.11 | 0.00 | 0.00 | 0.44 | 0.00 | 0.00 | 0.00 | 0.00 | 0.00 | 0.00 | 2.631 | 0.000 | 0.00 | 20.0 |
| 0.8 | 8.04 | 5.75 | 7.17 | 0.00 | 0.00 | 0.45 | 0.00 | 0.00 | 0.00 | 0.00 | 0.00 | 0.00 | 2.643 | 0.000 | 0.00 | 20.2 |
| 0.9 | 8.18 | 5.79 | 7.23 | 0.00 | 0.00 | 0.46 | 0.00 | 0.00 | 0.00 | 0.00 | 0.00 | 0.00 | 2.658 | 0.000 | 0.00 | 20.4 |
| 1.0 | 8.36 | 5.83 | 7.31 | 0.00 | 0.00 | 0.47 | 0.00 | 0.00 | 0.00 | 0.00 | 0.00 | 0.00 | 2.677 | 0.000 | 0.00 | 20.6 |
| 1.1 | 8.60 | 5.89 | 7.39 | 0.00 | 0.00 | 0.48 | 0.00 | 0.00 | 0.00 | 0.00 | 0.00 | 0.00 | 2.701 | 0.000 | 0.00 | 20.9 |
| 1.2 | 8.97 | 5.96 | 7.50 | 0.00 | 0.00 | 0.49 | 0.00 | 0.00 | 0.00 | 0.00 | 0.00 | 0.00 | 2.734 | 0.000 | 0.00 | 21.3 |
| 1.3 | 9.65 | 6.08 | 7.63 | 0.00 | 0.00 | 0.51 | 0.12 | 0.04 | 0.00 | 0.00 | 0.00 | 0.00 | 2.790 | 0.010 | 0.13 | 22.0 |
| 1.4 | 10.58 | 6.13 | 7.79 | 0.00 | 0.00 | 0.54 | 0.96 | 0.18 | 0.02 | 0.01 | 0.00 | 0.00 | 2.858 | 0.068 | 0.96 | 22.8 |
| 1.5 | 10.93 | 6.04 | 7.95 | -0.01 | 0.00 | 0.55 | 2.76 | 0.19 | 0.06 | 0.00 | 0.00 | 0.02 | 2.887 | 0.173 | 2.64 | 23.3 |
| 1.6 | 9.06 | 6.10 | 8.14 | 0.00 | 0.00 | 0.56 | 5.20 | 0.09 | 0.06 | 0.00 | 0.00 | 0.02 | 2.805 | 0.317 | 5.14 | 23.5 |
| 1.7 | 5.56 | 6.24 | 8.46 | 0.00 | 0.00 | 0.60 | 3.60 | 0.05 | 0.04 | 0.00 | 0.00 | 0.02 | 2.609 | 0.236 | 4.07 | 21.2 |
| 1.8 | 6.43 | 6.45 | 9.02 | 0.00 | -0.01 | 0.67 | 0.68 | 0.05 | 0.15 | 0.00 | 0.00 | 0.03 | 2.703 | 0.054 | 0.99 | 21.0 |
| 1.9 | 8.36 | 6.69 | 9.65 | 0.01 | 0.00 | 0.72 | 0.62 | 0.22 | 0.85 | -0.01 | -0.02 | 0.16 | 2.871 | 0.098 | 1.89 | 23.2 |
| 2.0 | 9.02 | 6.75 | 9.50 | 0.01 | 0.00 | 0.64 | 1.70 | 0.50 | 1.92 | 0.01 | -0.01 | 0.23 | 2.912 | 0.236 | 4.78 | 24.0 |
| 2.1 | 8.84 | 6.60 | 8.63 | 0.00 | 0.02 | 0.62 | 2.56 | 0.68 | 2.31 | 0.01 | 0.00 | 0.24 | 2.851 | 0.324 | 6.91 | 23.5 |
| 2.2 | 8.04 | 6.48 | 8.28 | 0.00 | 0.00 | 0.55 | 2.90 | 0.52 | 1.82 | 0.00 | 0.01 | 0.27 | 2.774 | 0.315 | 7.02 | 22.6 |
| 2.3 | 7.91 | 6.71 | 8.54 | 0.00 | -0.01 | 0.52 | 2.41 | 0.34 | 1.53 | 0.00 | 0.00 | 0.20 | 2.790 | 0.255 | 5.95 | 22.7 |
| 2.4 | 8.02 | 7.08 | 9.08 | 0.00 | 0.00 | 0.56 | 2.69 | 0.36 | 1.45 | 0.00 | 0.00 | 0.13 | 2.851 | 0.263 | 6.39 | 23.5 |
| 2.5 | 7.58 | 7.48 | 9.80 | 0.00 | 0.00 | 0.68 | 2.58 | 0.64 | 1.96 | 0.00 | 0.01 | 0.20 | 2.894 | 0.298 | 7.55 | 24.1 |
| 2.6 | 7.80 | 7.62 | 9.90 | 0.00 | -0.01 | 0.53 | 2.17 | 1.10 | 2.86 | -0.01 | 0.00 | 0.25 | 2.926 | 0.349 | 9.20 | 24.5 |
| 2.7 | 8.11 | 7.59 | 9.79 | 0.00 | 0.00 | 0.58 | 2.38 | 1.40 | 3.46 | 0.01 | -0.01 | -0.01 | 2.943 | 0.410 | 11.22 | 25.0 |
| 2.8 | 8.02 | 7.66 | 9.52 | 0.00 | 0.00 | 1.00 | 2.53 | 1.66 | 4.18 | 0.00 | 0.00 | -0.06 | 2.937 | 0.475 | 13.48 | 25.2 |
| 2.9 | 7.97 | 7.74 | 9.15 | 0.00 | 0.00 | 1.43 | 2.33 | 2.10 | 4.48 | 0.00 | -0.01 | 0.41 | 2.923 | 0.508 | 14.93 | 25.1 |
| 3.0 | 8.42 | 7.43 | 8.93 | 0.00 | 0.01 | 1.07 | 2.17 | 2.75 | 5.25 | 0.00 | 0.00 | 1.32 | 2.931 | 0.578 | 17.59 | 25.7 |
| 3.1 | 8.91 | 6.73 | 7.83 | 0.01 | 0.00 | 0.04 | 2.49 | 2.80 | 5.71 | -0.01 | 0.01 | 1.15 | 2.869 | 0.639 | 20.09 | 25.6 |
| 3.2 | 8.99 | 6.47 | 6.82 | 0.01 | 0.00 | -0.07 | 3.21 | 2.49 | 5.41 | 0.01 | 0.00 | 0.40 | 2.804 | 0.660 | 21.42 | 25.0 |
| 3.3 | 8.43 | 6.48 | 6.40 | -0.01 | 0.00 | 0.30 | 3.39 | 2.24 | 4.35 | 0.01 | 0.02 | 0.10 | 2.734 | 0.608 | 20.35 | 23.7 |
| 3.4 | 8.47 | 6.69 | 7.36 | 0.00 | -0.01 | 0.54 | 3.03 | 2.14 | 3.90 | -0.01 | -0.01 | 0.17 | 2.793 | 0.541 | 18.65 | 23.9 |
| 3.5 | 8.72 | 6.80 | 7.54 | 0.01 | 0.01 | 0.69 | 3.04 | 2.27 | 5.12 | 0.00 | 0.01 | 0.17 | 2.839 | 0.612 | 21.71 | 24.9 |
| 3.6 | 9.05 | 6.90 | 6.22 | 0.00 | -0.02 | 0.92 | 2.96 | 2.23 | 4.98 | 0.01 | 0.00 | 0.31 | 2.786 | 0.608 | 22.18 | 24.4 |
| 3.7 | 9.57 | 7.17 | 6.39 | 0.00 | 0.00 | 0.94 | 3.20 | 2.41 | 4.30 | 0.00 | -0.01 | 0.60 | 2.837 | 0.582 | 21.84 | 24.6 |
| 3.8 | 9.90 | 7.29 | 6.23 | 0.01 | 0.00 | 0.80 | 3.44 | 2.66 | 4.09 | 0.00 | 0.00 | 0.75 | 2.857 | 0.595 | 22.90 | 24.8 |
| 3.9 | 10.58 | 7.26 | 6.65 | 0.00 | 0.00 | 0.63 | 3.82 | 3.05 | 3.49 | 0.00 | 0.00 | 0.72 | 2.918 | 0.592 | 23.40 | 25.4 |
| 4.0 | 11.06 | 7.08 | 7.36 | 0.01 | 0.00 | 0.74 | 4.65 | 3.08 | 3.54 | 0.00 | 0.01 | 0.53 | 2.983 | 0.630 | 25.54 | 26.2 |
| 4.1 | 11.60 | 7.25 | 7.94 | 0.00 | -0.01 | 1.08 | 5.68 | 3.13 | 4.02 | 0.00 | -0.01 | 0.68 | 3.068 | 0.697 | 28.96 | 27.4 |
| 4.2 | 11.17 | 7.35 | 7.84 | 0.00 | 0.01 | 1.07 | 7.53 | 3.34 | 4.68 | 0.02 | -0.01 | 1.14 | 3.081 | 0.841 | 35.81 | 28.4 |
| 4.3 | 9.83 | 7.54 | 7.87 | -0.02 | 0.00 | 0.85 | 7.93 | 3.44 | 4.62 | -0.01 | 0.01 | 1.24 | 3.031 | 0.879 | 38.32 | 28.4 |
| 4.4 | 9.55 | 7.94 | 8.39 | 0.02 | -0.01 | 0.89 | 8.06 | 3.92 | 5.05 | -0.02 | 0.00 | 1.39 | 3.079 | 0.922 | 41.14 | 29.3 |
| 4.5 | 8.82 | 7.90 | 8.54 | 0.02 | -0.02 | 0.77 | 8.20 | 4.64 | 5.77 | 0.00 | -0.01 | 1.69 | 3.072 | 1.010 | 46.04 | 30.0 |
| 4.6 | 9.28 | 7.81 | 8.67 | 0.03 | 0.02 | 0.59 | 7.50 | 5.11 | 6.51 | 0.03 | -0.02 | 1.92 | 3.104 | 1.027 | 47.86 | 30.4 |
| 4.7 | 10.81 | 7.79 | 8.50 | -0.04 | -0.01 | 0.27 | 8.86 | 6.08 | 7.99 | 0.05 | 0.02 | 2.45 | 3.230 | 1.183 | 56.37 | 32.8 |
| 4.8 | 9.98 | 6.62 | 6.79 | -0.03 | -0.02 | -0.89 | 11.75 | 7.03 | 8.91 | -0.04 | -0.03 | 2.52 | 3.153 | 1.464 | 71.22 | 34.8 |
| 4.9 | 7.55 | 5.47 | 5.63 | 0.03 | 0.03 | -1.47 | 12.51 | 6.75 | 8.40 | -0.01 | -0.02 | 1.51 | 2.944 | 1.566 | 77.78 | 34.5 |
| 5.0 | 6.19 | 5.07 | 5.15 | 0.00 | 0.03 | -1.13 | 12.74 | 6.29 | 7.93 | 0.02 | 0.02 | 0.74 | 2.828 | 1.589 | 80.53 | 33.7 |
| 5.1 | 3.79 | 4.93 | 5.07 | -0.03 | 0.00 | -0.59 | 12.38 | 6.22 | 7.55 | 0.00 | 0.02 | 0.72 | 2.688 | 1.622 | 83.83 | 33.4 |
| 5.2 | 2.88 | 4.51 | 5.13 | 0.01 | -0.01 | -0.62 | 10.17 | 6.20 | 7.71 | -0.04 | 0.01 | 0.93 | 2.571 | 1.561 | 82.26 | 32.4 |
| 5.3 | 3.82 | 4.27 | 4.74 | 0.04 | -0.03 | -0.67 | 8.93 | 5.92 | 7.98 | 0.02 | 0.02 | 0.89 | 2.550 | 1.492 | 80.14 | 31.2 |
| 5.4 | 4.96 | 4.10 | 4.19 | -0.02 | -0.03 | -0.86 | 8.89 | 5.81 | 8.15 | 0.04 | -0.03 | 0.88 | 2.571 | 1.481 | 81.07 | 31.1 |
| 5.5 | 6.00 | 4.01 | 3.31 | -0.01 | 0.02 | -0.94 | 9.95 | 5.63 | 7.77 | -0.02 | -0.03 | 0.51 | 2.588 | 1.503 | 83.80 | 31.5 |
| 5.6 | 6.13 | 3.90 | 3.27 | 0.01 | 0.02 | -0.59 | 12.32 | 5.58 | 6.97 | 0.00 | 0.00 | 0.35 | 2.630 | 1.576 | 89.46 | 32.0 |
| 5.7 | 3.15 | 3.81 | 3.58 | 0.00 | 0.01 | -0.55 | 15.07 | 5.50 | 6.71 | 0.02 | 0.01 | 0.59 | 2.575 | 1.766 | 102.00 | 33.5 |
| 5.8 | -1.24 | 3.68 | 3.65 | -0.02 | 0.00 | -0.64 | 13.10 | 5.43 | 6.75 | 0.00 | 0.02 | 0.50 | 2.312 | 1.822 | 107.08 | 34.4 |
| 5.9 | -1.31 | 3.67 | 3.79 | 0.01 | -0.03 | -0.58 | 9.63 | 5.22 | 6.61 | -0.02 | 0.00 | 0.48 | 2.178 | 1.642 | 98.19 | 32.7 |
| 6.0 | 0.42 | 3.86 | 3.98 | 0.01 | -0.02 | -0.59 | 7.95 | 5.21 | 6.75 | 0.02 | -0.03 | 0.49 | 2.229 | 1.488 | 90.52 | 30.3 |
| 6.1 | 3.55 | 3.96 | 4.22 | 0.00 | 0.02 | -0.59 | 9.34 | 5.45 | 6.96 | 0.01 | -0.03 | 0.47 | 2.464 | 1.471 | 90.93 | 30.2 |
| 6.2 | 1.06 | 3.78 | 4.26 | -0.02 | 0.03 | -0.67 | 14.46 | 5.81 | 7.62 | 0.02 | 0.01 | 0.53 | 2.531 | 1.836 | 115.37 | 34.9 |
| 6.3 | -4.26 | 3.29 | 3.82 | -0.02 | 0.01 | -0.83 | 11.75 | 5.87 | 8.05 | -0.02 | 0.01 | 0.34 | 2.186 | 1.957 | 124.99 | 37.7 |
| 6.4 | -3.50 | 3.18 | 3.49 | 0.01 | 0.01 | -0.63 | 8.91 | 5.52 | 8.34 | -0.02 | 0.02 | 0.13 | 2.088 | 1.818 | 117.92 | 36.5 |
| 6.5 | -3.96 | 3.41 | 2.98 | 0.02 | -0.02 | -0.55 | 8.29 | 5.66 | 8.61 | 0.00 | 0.02 | 0.31 | 2.046 | 1.838 | 121.07 | 37.5 |
| 6.6 | -3.79 | 3.13 | 2.47 | 0.01 | -0.03 | -0.71 | 6.38 | 6.08 | 8.84 | 0.02 | -0.01 | 0.22 | 1.966 | 1.806 | 120.80 | 38.3 |
| 6.7 | -2.84 | 2.65 | 1.62 | -0.02 | 0.00 | -0.66 | 5.71 | 6.07 | 8.85 | 0.02 | -0.03 | 0.05 | 1.920 | 1.791 | 121.62 | 37.3 |
| 6.8 | -2.39 | 2.37 | 1.12 | -0.02 | 0.03 | -0.49 | 5.41 | 5.98 | 8.32 | -0.02 | -0.02 | -0.09 | 1.864 | 1.763 | 121.47 | 36.3 |
| 6.9 | -2.07 | 2.03 | 1.01 | 0.01 | 0.02 | -0.24 | 5.25 | 5.87 | 8.14 | -0.02 | 0.02 | -0.07 | 1.838 | 1.747 | 122.20 | 35.7 |
| 7.0 | -2.13 | 1.72 | 0.72 | 0.01 | -0.02 | -0.04 | 5.02 | 5.56 | 8.05 | 0.00 | 0.01 | 0.12 | 1.777 | 1.747 | 123.98 | 35.7 |
| 7.1 | -1.93 | 1.72 | 0.46 | 0.00 | 0.00 | -0.03 | 4.40 | 5.17 | 7.97 | 0.00 | -0.01 | 0.44 | 1.722 | 1.698 | 122.17 | 34.9 |
| 7.2 | -1.36 | 1.81 | 0.03 | 0.00 | 0.02 | -0.28 | 4.07 | 4.99 | 7.91 | 0.01 | -0.01 | 0.70 | 1.705 | 1.658 | 121.01 | 33.4 |
| 7.3 | -0.91 | 1.93 | -0.36 | 0.00 | 0.01 | -0.64 | 4.11 | 4.92 | 7.62 | 0.00 | 0.04 | 0.63 | 1.699 | 1.633 | 120.84 | 32.4 |
| 7.4 | -0.70 | 1.99 | -0.74 | 0.00 | -0.04 | -0.75 | 4.21 | 4.98 | 7.39 | 0.02 | 0.01 | 0.46 | 1.690 | 1.635 | 122.64 | 32.4 |
| 7.5 | -0.53 | 1.87 | -1.02 | -0.02 | -0.01 | -0.86 | 4.26 | 5.10 | 6.83 | 0.00 | -0.03 | 0.23 | 1.659 | 1.627 | 123.64 | 32.4 |
| 7.6 | -0.45 | 1.60 | -1.05 | 0.00 | 0.03 | -0.72 | 4.42 | 5.01 | 6.52 | -0.01 | -0.02 | -0.03 | 1.635 | 1.626 | 125.21 | 32.3 |
| 7.7 | -0.52 | 1.60 | -1.15 | -0.01 | 0.02 | -0.48 | 4.53 | 4.69 | 6.09 | 0.02 | 0.02 | -0.05 | 1.593 | 1.601 | 124.95 | 31.9 |
| 7.8 | -0.72 | 1.81 | -0.94 | -0.02 | -0.01 | -0.33 | 4.46 | 4.65 | 5.83 | -0.03 | 0.02 | 0.08 | 1.586 | 1.570 | 124.14 | 31.5 |
| 7.9 | -0.69 | 1.83 | -0.95 | 0.03 | -0.02 | -0.35 | 4.25 | 4.74 | 5.81 | -0.02 | 0.00 | 0.30 | 1.580 | 1.560 | 124.93 | 31.4 |
| 8.0 | -0.60 | 1.85 | -1.02 | 0.02 | -0.01 | -0.56 | 4.22 | 4.81 | 5.75 | 0.02 | -0.01 | 0.35 | 1.582 | 1.557 | 126.27 | 31.3 |
| 8.1 | -0.69 | 1.76 | -1.30 | 0.00 | 0.00 | -0.64 | 4.18 | 4.94 | 5.64 | 0.02 | -0.02 | 0.24 | 1.556 | 1.580 | 129.75 | 32.2 |
| 8.2 | -0.56 | 1.56 | -1.47 | -0.02 | 0.03 | -0.66 | 3.92 | 4.91 | 5.26 | 0.01 | 0.00 | 0.18 | 1.507 | 1.558 | 129.46 | 32.0 |
| 8.3 | -0.25 | 1.53 | -1.40 | -0.03 | -0.01 | -0.69 | 4.13 | 4.77 | 4.89 | -0.01 | 0.03 | 0.13 | 1.509 | 1.523 | 128.09 | 31.1 |
| 8.4 | -0.58 | 1.69 | -1.30 | 0.00 | -0.03 | -0.69 | 4.45 | 4.78 | 4.70 | -0.03 | -0.02 | 0.05 | 1.513 | 1.535 | 130.65 | 31.7 |
| 8.5 | -0.83 | 1.63 | -1.16 | 0.02 | 0.02 | -0.66 | 4.09 | 5.04 | 4.51 | 0.00 | -0.02 | 0.04 | 1.488 | 1.528 | 131.62 | 31.9 |
| 8.6 | -0.68 | 1.43 | -1.00 | -0.01 | 0.02 | -0.69 | 3.98 | 5.16 | 4.56 | 0.01 | 0.01 | -0.02 | 1.497 | 1.524 | 132.87 | 31.5 |
| 8.7 | -0.68 | 1.10 | -1.12 | 0.00 | -0.01 | -0.62 | 3.97 | 5.19 | 4.63 | -0.02 | 0.01 | -0.06 | 1.479 | 1.555 | 137.12 | 32.1 |
| 8.8 | -0.65 | 0.87 | -1.25 | 0.02 | 0.00 | -0.62 | 4.03 | 4.91 | 4.51 | 0.00 | -0.01 | -0.05 | 1.441 | 1.556 | 138.79 | 32.2 |
| 8.9 | -0.89 | 1.04 | -1.37 | 0.00 | 0.01 | -0.62 | 4.16 | 4.69 | 4.38 | 0.02 | 0.00 | -0.01 | 1.419 | 1.555 | 140.27 | 32.6 |
| 9.0 | -1.24 | 1.11 | -1.45 | -0.02 | -0.01 | -0.74 | 3.90 | 4.86 | 4.12 | 0.00 | 0.01 | -0.05 | 1.378 | 1.557 | 142.03 | 33.7 |
| 9.1 | -1.18 | 0.99 | -1.33 | 0.00 | -0.01 | -0.73 | 3.46 | 4.92 | 3.93 | -0.02 | -0.01 | -0.15 | 1.347 | 1.523 | 140.49 | 33.4 |
| 9.2 | -0.97 | 0.91 | -1.28 | 0.01 | 0.00 | -0.76 | 3.38 | 5.01 | 3.91 | 0.00 | -0.02 | -0.23 | 1.356 | 1.511 | 140.94 | 32.9 |
| 9.3 | -0.96 | 0.67 | -1.34 | 0.00 | 0.03 | -0.72 | 3.32 | 4.98 | 3.83 | 0.00 | 0.00 | -0.34 | 1.330 | 1.520 | 143.29 | 33.2 |
| 9.4 | -0.90 | 0.67 | -1.37 | 0.01 | 0.01 | -0.66 | 3.25 | 4.90 | 3.72 | 0.01 | 0.02 | -0.41 | 1.315 | 1.505 | 143.36 | 33.0 |
| 9.5 | -0.85 | 0.56 | -1.42 | -0.02 | 0.00 | -0.59 | 3.17 | 5.00 | 3.58 | 0.02 | 0.01 | -0.50 | 1.301 | 1.505 | 144.89 | 33.2 |
| 9.6 | -0.77 | 0.37 | -1.43 | -0.02 | 0.00 | -0.44 | 3.19 | 4.96 | 3.39 | -0.02 | 0.00 | -0.52 | 1.282 | 1.500 | 146.00 | 33.1 |
| 9.7 | -0.85 | 0.27 | -1.34 | 0.02 | 0.00 | -0.36 | 3.14 | 4.90 | 3.21 | -0.02 | 0.02 | -0.47 | 1.259 | 1.491 | 146.55 | 33.0 |
| 9.8 | -0.74 | 0.21 | -1.21 | 0.01 | -0.02 | -0.34 | 3.00 | 4.85 | 3.15 | 0.02 | 0.02 | -0.40 | 1.252 | 1.464 | 145.40 | 32.2 |
| 9.9 | -0.58 | 0.17 | -1.16 | -0.02 | -0.02 | -0.36 | 3.08 | 4.98 | 3.14 | 0.01 | -0.01 | -0.40 | 1.274 | 1.465 | 146.97 | 31.8 |
| 10.0 | -0.65 | -0.14 | -1.14 | -0.01 | 0.00 | -0.36 | 3.26 | 5.09 | 3.12 | -0.02 | -0.02 | -0.43 | 1.272 | 1.504 | 152.39 | 32.6 |
| 10.1 | -0.82 | -0.52 | -1.17 | 0.01 | 0.02 | -0.31 | 3.17 | 4.97 | 3.12 | 0.00 | -0.01 | -0.47 | 1.226 | 1.530 | 156.62 | 33.7 |
| 10.2 | -0.66 | -0.76 | -1.26 | 0.00 | 0.01 | -0.26 | 3.10 | 4.65 | 3.03 | 0.00 | 0.02 | -0.49 | 1.185 | 1.516 | 156.75 | 33.7 |
| 10.3 | -0.64 | -0.74 | -1.28 | 0.00 | -0.02 | -0.19 | 3.43 | 4.32 | 2.88 | -0.01 | 0.01 | -0.47 | 1.177 | 1.507 | 157.30 | 33.7 |
| 10.4 | -1.17 | -0.62 | -1.22 | 0.01 | -0.01 | -0.18 | 3.60 | 4.25 | 2.75 | 0.01 | -0.02 | -0.41 | 1.156 | 1.529 | 161.14 | 34.7 |
| 10.5 | -1.61 | -0.67 | -1.16 | -0.01 | 0.02 | -0.19 | 3.22 | 4.27 | 2.69 | 0.01 | -0.01 | -0.43 | 1.103 | 1.537 | 163.60 | 36.1 |
| 10.6 | -1.62 | -0.77 | -1.11 | -0.01 | 0.01 | -0.16 | 2.69 | 4.23 | 2.63 | -0.01 | 0.01 | -0.46 | 1.054 | 1.510 | 162.25 | 36.5 |
| 10.7 | -1.37 | -0.87 | -1.05 | 0.01 | -0.01 | -0.12 | 2.45 | 4.16 | 2.59 | 0.00 | 0.01 | -0.50 | 1.038 | 1.475 | 160.01 | 35.7 |
| 10.8 | -1.26 | -1.02 | -1.02 | -0.01 | 0.00 | 0.03 | 2.40 | 4.16 | 2.60 | 0.00 | 0.00 | -0.49 | 1.036 | 1.474 | 161.36 | 35.3 |
| 10.9 | -1.18 | -1.32 | -1.05 | 0.01 | 0.00 | 0.08 | 2.27 | 3.94 | 2.58 | -0.02 | -0.01 | -0.36 | 0.994 | 1.474 | 162.81 | 35.8 |
| 11.0 | -1.05 | -1.29 | -1.06 | 0.02 | 0.00 | 0.04 | 2.23 | 3.57 | 2.53 | 0.02 | 0.00 | -0.29 | 0.966 | 1.437 | 160.23 | 35.1 |
| 11.5 | -0.94 | -1.22 | -1.15 | -0.02 | 0.00 | -0.04 | 2.28 | 2.91 | 2.30 | 0.00 | -0.01 | -0.21 | 0.902 | 1.385 | 161.43 | 35.0 |
| 12.0 | -1.22 | -1.12 | -1.25 | 0.01 | 0.00 | -0.03 | 1.86 | 2.63 | 1.90 | -0.02 | -0.01 | -0.27 | 0.789 | 1.350 | 164.20 | 37.9 |
| 12.5 | -0.96 | -1.27 | -0.96 | -0.02 | -0.01 | 0.06 | 1.62 | 2.45 | 1.62 | 0.01 | 0.00 | -0.27 | 0.745 | 1.272 | 161.19 | 36.4 |
| 13.0 | -0.88 | -1.27 | -0.88 | 0.00 | 0.00 | 0.13 | 1.43 | 2.22 | 1.49 | 0.02 | 0.00 | -0.23 | 0.699 | 1.224 | 161.26 | 36.4 |
| 13.5 | -0.76 | -1.37 | -0.81 | 0.00 | 0.00 | 0.13 | 1.22 | 1.87 | 1.27 | 0.00 | 0.00 | -0.15 | 0.621 | 1.168 | 159.83 | 37.5 |
| 14.0 | -0.69 | -1.32 | -0.70 | 0.01 | 0.00 | 0.11 | 1.10 | 1.43 | 1.21 | 0.01 | 0.00 | -0.11 | 0.564 | 1.105 | 156.80 | 38.0 |
| 14.5 | -0.57 | -1.08 | -0.64 | -0.01 | 0.00 | 0.09 | 0.97 | 1.03 | 1.02 | 0.01 | -0.01 | -0.05 | 0.500 | 1.008 | 148.09 | 38.4 |
| 15.0 | -0.47 | -0.87 | -0.54 | 0.00 | -0.01 | 0.10 | 0.90 | 0.87 | 0.91 | 0.00 | 0.00 | -0.05 | 0.481 | 0.924 | 140.48 | 36.7 |
| 15.5 | -0.37 | -0.69 | -0.49 | 0.00 | 0.00 | 0.07 | 0.88 | 0.75 | 0.81 | 0.00 | 0.01 | 0.00 | 0.473 | 0.859 | 135.00 | 35.1 |
| 16.0 | -0.42 | -0.55 | -0.42 | 0.00 | 0.00 | 0.05 | 0.81 | 0.62 | 0.68 | 0.01 | 0.00 | 0.00 | 0.433 | 0.807 | 130.83 | 36.2 |
| 16.5 | -0.38 | -0.45 | -0.37 | 0.00 | 0.00 | 0.03 | 0.65 | 0.56 | 0.63 | 0.01 | 0.00 | 0.01 | 0.408 | 0.753 | 125.94 | 36.1 |
| 17.0 | -0.30 | -0.34 | -0.28 | 0.00 | 0.00 | 0.03 | 0.55 | 0.51 | 0.52 | 0.00 | 0.00 | 0.00 | 0.387 | 0.675 | 116.29 | 34.9 |
| 17.5 | -0.21 | -0.26 | -0.17 | 0.00 | 0.00 | 0.03 | 0.45 | 0.46 | 0.46 | 0.00 | 0.00 | 0.01 | 0.384 | 0.597 | 105.97 | 32.4 |
| 18.0 | -0.12 | -0.19 | -0.11 | 0.00 | 0.00 | 0.02 | 0.40 | 0.40 | 0.41 | 0.00 | 0.00 | 0.00 | 0.377 | 0.534 | 97.37 | 30.9 |
| 18.5 | -0.06 | -0.10 | -0.03 | 0.00 | 0.00 | 0.02 | 0.35 | 0.35 | 0.36 | 0.00 | 0.00 | 0.00 | 0.383 | 0.460 | 86.24 | 27.9 |
| 19.0 | 0.00 | -0.04 | 0.01 | 0.00 | 0.00 | 0.02 | 0.33 | 0.33 | 0.33 | 0.00 | 0.00 | 0.00 | 0.401 | 0.412 | 79.41 | 24.9 |
| 19.5 | 0.04 | 0.02 | 0.07 | 0.00 | 0.00 | 0.02 | 0.31 | 0.28 | 0.30 | 0.00 | 0.00 | 0.00 | 0.414 | 0.356 | 70.45 | 22.2 |
| 20.0 | 0.09 | 0.08 | 0.12 | 0.00 | 0.00 | 0.01 | 0.26 | 0.26 | 0.28 | 0.00 | 0.00 | 0.01 | 0.437 | 0.308 | 62.41 | 19.2 |
| 20.5 | 0.14 | 0.13 | 0.16 | 0.00 | 0.00 | 0.01 | 0.24 | 0.24 | 0.26 | 0.00 | 0.00 | 0.01 | 0.462 | 0.268 | 55.63 | 16.4 |
| 21.0 | 0.18 | 0.17 | 0.20 | 0.00 | 0.00 | 0.00 | 0.22 | 0.22 | 0.25 | 0.00 | 0.00 | 0.01 | 0.488 | 0.235 | 49.92 | 14.0 |
| 21.5 | 0.22 | 0.21 | 0.23 | 0.00 | 0.00 | 0.00 | 0.19 | 0.21 | 0.22 | 0.00 | 0.00 | 0.00 | 0.512 | 0.203 | 44.22 | 12.0 |
| 22.0 | 0.26 | 0.25 | 0.26 | 0.00 | 0.00 | 0.00 | 0.17 | 0.19 | 0.20 | 0.00 | 0.00 | 0.00 | 0.533 | 0.176 | 39.32 | 10.4 |

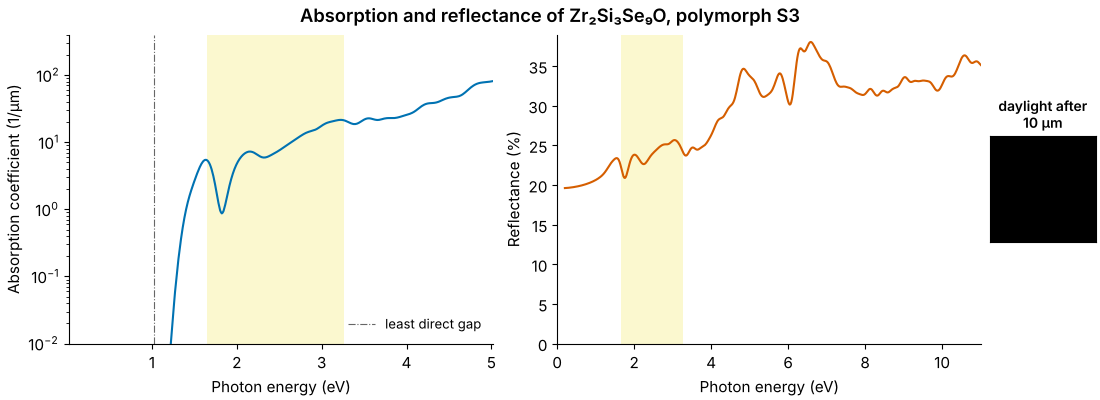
The absorption coefficient of the mean permittivity (left), and the reflectance face on as a mean over polarisations, smoothed by 0.05 eV (middle), moved up by 0.41 eV to HSE06's gap. Yellow marks the visible range. The square is the colour of daylight after 10 µm of the crystal, with no loss to reflection.

Daylight that has passed 10 µm of the crystal has the CIELAB coordinates L* 0, a* 0, b* 0, which is black. With no shift it has L* 0, a* 0, b* 0, which is black. Daylight and the eye are the CIE's standards, D65 and the observer of 1931.

These are the most prominent peaks of the mean ε₂ between bands below 11 eV, after smoothing by 0.1 eV. The shares are those of the transitions within 0.25 eV of each, by the shells on which they start and end.

| Energy (eV) | ε₂ | Largest shares |
| --- | --- | --- |
| 1.60 | 1.29 | Se p → Zr d 50% and Se p → Se p 22% |
| 4.92 | 9.04 | Se p → Zr d 45% and Se p → Se p 19% |
| 5.70 | 8.54 | Se p → Zr d 37% and Se p → Se p 20% |
| 6.24 | 8.47 | Se p → Zr d 31% and Se p → Se p 21% |

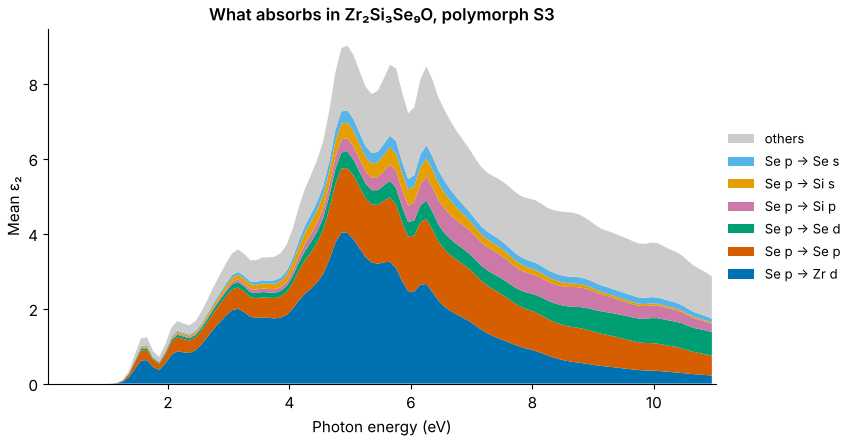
The mean ε₂, moved up by 0.41 eV to HSE06's gap, smoothed by 0.1 eV and split by the shells on which its transitions start and end. The shares are those at the coarser mesh's points, by the states' weights in the atoms' spheres.

#### Energy loss and films

A fast electron loses energy in proportion to −Im(1/ε), which peaks at a plasmon, where ε₁ passes through zero. A peak at which ε₁ stays far from zero comes from transitions between bands, and the main plasmon can lie above the range shown. Local fields, which are left out, move such peaks, and transitions above 30 eV count here only by their static part.

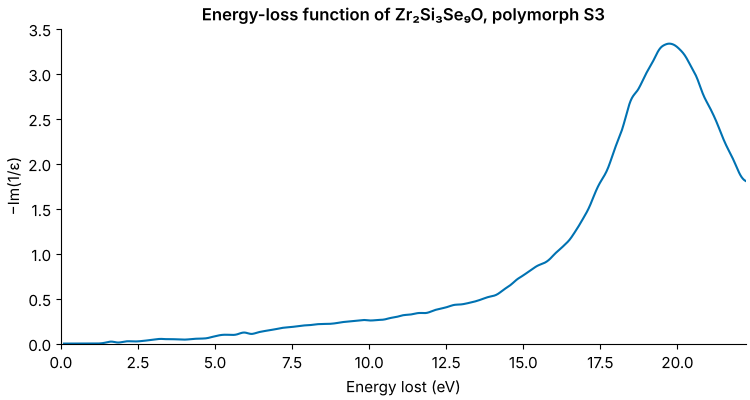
The loss function of the mean permittivity, as fast electrons would see it at small angles, moved up by 0.41 eV to HSE06's gap, smoothed by 0.1 eV.

| Peak (eV) | −Im(1/ε) | ε₁ there | ε₂ there |
| --- | --- | --- | --- |
| 19.74 | 3.33 | 0.07 | 0.28 |

A free-standing film of thickness d passes the share |(1 − r²) e^(iδ) / (1 − r² e^(2iδ))|² of the light, with r = (√ε − 1)/(√ε + 1) and δ = 2π √ε d/λ. The table gives it in %, for the mean permittivity.

| Wavelength (nm) | 50 nm | 200 nm | 1000 nm |
| --- | --- | --- | --- |
| 193 | 0.2 | 0.0 | 0.0 |
| 248 | 1.0 | 0.0 | 0.0 |
| 355 | 22.3 | 0.8 | 0.0 |
| 405 | 22.2 | 1.2 | 0.0 |
| 486 | 30.5 | 10.1 | 0.0 |
| 589 | 30.7 | 16.5 | 0.1 |
| 656 | 37.5 | 41.2 | 10.9 |
| 1064 | 58.2 | 99.3 | 85.2 |
| 1550 | 75.0 | 52.5 | 45.8 |
| 2500 | 88.6 | 46.2 | 91.1 |

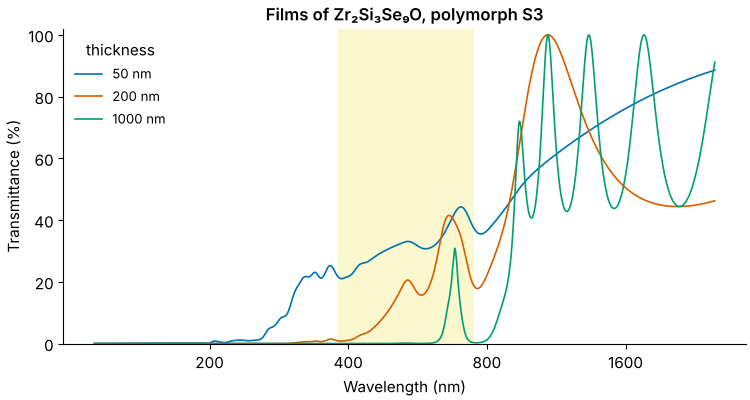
The transmittance of free-standing films of fine grains, with their interference fringes, moved up by 0.41 eV to HSE06's gap. Yellow marks the visible range.

#### Refractive index

Under the gap the principal indices are the roots of the tensor's eigenvalues, and the birefringence is the greatest less the least. The lattice's part, which lowers the index in the infrared, is left out.

| Wavelength (nm) | Least | Middle | Greatest | Mean | Birefringence |
| --- | --- | --- | --- | --- | --- |
| 1550 | 2.370 | 2.701 | 2.836 | 2.636 | 0.466 |
| 2500 | 2.354 | 2.675 | 2.790 | 2.606 | 0.435 |
| 5000 | 2.347 | 2.663 | 2.771 | 2.594 | 0.424 |

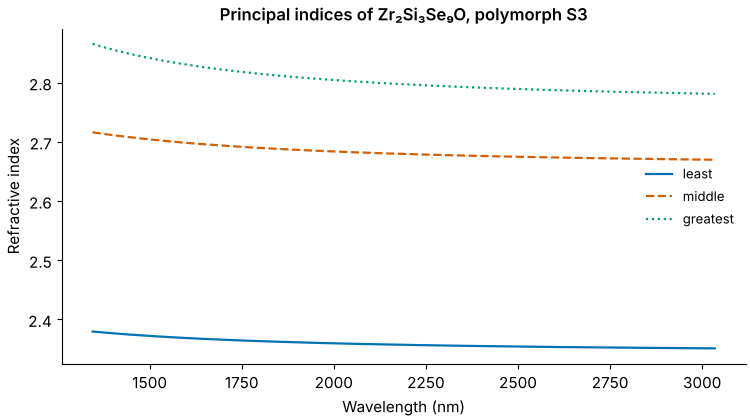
The three principal refractive indices where the crystal doesn't absorb by direct transitions, moved up by 0.41 eV to HSE06's gap. The lattice's part is left out.

Up to 0.77 eV the mean permittivity fits Sellmeier's form n² = 4.9805 + 1.7590 λ²/(λ² − 0.29505), with λ in µm, and misses by 5.0e-05 as a root mean square. From it come the group index, n − λ dn/dλ, and the dispersion of the group velocity, λ³/(2πc²) d²n/dλ². The lattice's part, which turns the dispersion negative in the infrared, is left out.

| Wavelength (nm) | Index | Group index | Dispersion (fs²/mm) |
| --- | --- | --- | --- |
| 2500 | 2.613 | 2.648 | 494 |

#### Excitons

The gap is indirect, so this is the exciton between the two band edges, and not the one that light makes directly. The band structure's run gave the edges' curvatures along x, y and z, as inverse masses in units of the free electron's: 6.520, 0.010, 0.000 for holes and 3.916, 0.472, -0.231 for electrons. Their means are 2.177 and 1.386, so the reduced mass is μ = 1/(2.177 + 1.386) = 0.281. With the electronic permittivity ε = 6.74, the hydrogen model binds an exciton by 13.606 eV × μ/ε² = 84 meV, at a radius of 0.529 Å × ε/μ = 12.7 Å. The model leaves out the masses' anisotropy, and the lattice's own screening, which would lower the binding. kT at 300 K is 25.9 meV.

#### As a solar absorber

A film of thickness d with a mirror behind it absorbs the share 1 − exp(−2αd) of each energy in the standard spectrum AM1.5G (ASTM G173, 1000 W/m²), which gives its short-circuit current J. Its dark current is taken as the emission of a perfect absorber with its gap of 1.0208 eV, without spin–orbit coupling, at 300 K: J₀ = 2πq (kT)³ (x² + 2x + 2) exp(−x)/(h³c²) = 3.19e-12 mA/cm², with q the electron's charge and x the gap over kT. So a weak edge lowers the current, and isn't allowed to raise the open-circuit voltage, V = kT ln(J/J₀ + 1)/q. The efficiency is the greatest power on the diode's curve, J × V × the fill factor, over the sunlight's. All the sunlight above the gap would give 47.1 mA/cm² and 31.7%, which is Shockley and Queisser's limit. Defects, reflection and transport are left out.

| Thickness (nm) | J (mA/cm²) | Share of the light above the gap (%) | V (V) | Fill factor | Efficiency (%) |
| --- | --- | --- | --- | --- | --- |
| 50 | 13.14 | 28 | 0.751 | 0.854 | 8.4 |
| 100 | 19.66 | 42 | 0.761 | 0.855 | 12.8 |
| 200 | 26.01 | 55 | 0.769 | 0.856 | 17.1 |
| 500 | 31.84 | 68 | 0.774 | 0.857 | 21.1 |
| 1000 | 34.34 | 73 | 0.776 | 0.857 | 22.8 |
| 2000 | 35.73 | 76 | 0.777 | 0.857 | 23.8 |
| 5000 | 36.82 | 78 | 0.778 | 0.857 | 24.5 |

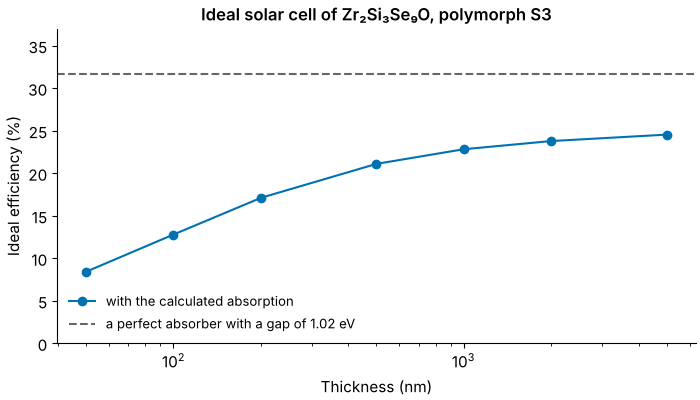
An ideal solar cell's efficiency against the film's thickness, with two passes of the light and a perfect absorber's dark current.

#### Error bars

Each value was found again from the coarser mesh's spectrum, and with the gap raised by its own error bar. Its error bar is the root of the sum of the two changes' squares. That covers the sampling of the Brillouin zone alone. The last column has each value with r²SCAN+rVV10's own gap, and so shows how much it hangs on the functional. Neither covers excitons, local fields or the lattice's motion.

|  | Finer mesh | Coarser mesh | Gap raised by its error bar | ± | With no shift |
| --- | --- | --- | --- | --- | --- |
| Mean electronic permittivity after the shift | 6.739 | 6.611 | 6.717 | 0.130 | 7.291 |
| Least principal permittivity | 5.499 | 5.505 | 5.484 | 0.016 | 5.848 |
| Greatest principal permittivity | 7.646 | 7.223 | 7.616 | 0.423 | 8.384 |
| Mean index at 1550 nm | 2.6359 | 2.6051 | 2.6306 | 0.0313 | – |
| Birefringence at 1550 nm without local fields | 0.4656 | 0.3653 | 0.4619 | 0.1004 | – |
| Energy at which absorption first reaches 1 per µm (eV) | 1.403 | 1.593 | 1.420 | 0.191 | 1.026 |
| Absorption 0.5 eV above the least direct gap (1/µm) | 3.14 | 0.28 | 3.18 | 2.86 | 2.26 |
| Absorption 1 eV above the least direct gap (1/µm) | 5.36 | 6.32 | 5.41 | 0.96 | 4.23 |
| Ideal solar efficiency of a 500 nm film (%) | 21.10 | 17.14 | 21.24 | 3.96 | 14.01 |
| Ideal solar efficiency of a 2 µm film (%) | 23.79 | 19.17 | 24.01 | 4.62 | 16.01 |
| Solar limit of a perfect absorber with the same gap (%) | 31.66 | 31.66 | 31.81 | 0.14 | 19.61 |
| Reflectance at 589 nm (%) | 23.47 | 22.75 | 23.60 | 0.73 | 24.57 |

The error bar of HSE06's gaps is the 0.0186 eV between its two meshes, and covers the mesh alone.

#### Limits

The shift rests on HSE06. Another hybrid can give another gap, which the error bars don't cover.

Local fields differ between the axes, so they can change the birefringence by far more than its error bar here. A self-consistent response to a field includes them, and this spectrum doesn't.

Gaussians at a few k-points give the absorption just above the edge as separate bumps, and what they spill under the least direct gap is cut from ε₂ but kept in ε₁. So the onset and any thin film's efficiency are rough.



Further known sources of error: the limited number of empty bands.

## Carrier masses of Zr2Si3Se9O (S3)

The bands are VASP's, in r²SCAN, with a Hubbard U where the polymorph has one.

The values are those of state S3, which stands for the polymorph.

### The bands

The cell, in Å, is the one relaxed in r²SCAN+rVV10, with 45 atoms. Tensors below are in its Cartesian frame, directions in square brackets are the nearest short multiples of its vectors, within 8°, and k-points are fractions of its reciprocal vectors.

```
    3.5828     0.0010    -0.0007
    1.7902    15.0389     0.0081
    1.7833     0.9594    22.1030
```

The density was found in r²SCAN without spin–orbit coupling, in VASP, with plane waves to 500 eV on a 7×2×2 mesh. rVV10, which serves the forces, is left out.

VASP printed these iterations, with the energy, its change and the residuals:

```
       N       E                     dE             d eps       ncg     rms          rms(c)
DAV:   1    -0.682334757463E+03   -0.68233E+03   -0.12934E+01  7440   0.109E+01    0.572E+00
DAV:   2    -0.681888431588E+03    0.44633E+00   -0.93773E-01  7872   0.369E+00    0.352E+00
DAV:   3    -0.681897836098E+03   -0.94045E-02   -0.64627E-01  8160   0.198E+00    0.130E+00
DAV:   4    -0.681892877755E+03    0.49583E-02   -0.88827E-02  8768   0.112E+00    0.418E-01
DAV:   5    -0.681893424565E+03   -0.54681E-03   -0.20884E-02  8400   0.370E-01    0.156E-01
DAV:   6    -0.681893145855E+03    0.27871E-03   -0.25303E-03  8264   0.189E-01    0.760E-02
DAV:   7    -0.681893206670E+03   -0.60816E-04   -0.13540E-03  8256   0.117E-01    0.461E-02
DAV:   8    -0.681893201052E+03    0.56181E-05   -0.24754E-04  5760   0.743E-02    0.173E-02
DAV:   9    -0.681893250245E+03   -0.49193E-04   -0.12487E-04  5168   0.276E-02    0.113E-02
DAV:  10    -0.681893268269E+03   -0.18024E-04   -0.16247E-05  4376   0.199E-02    0.592E-03
DAV:  11    -0.681893291991E+03   -0.23722E-04   -0.26297E-05  4320   0.192E-02    0.386E-03
DAV:  12    -0.681893299489E+03   -0.74973E-05   -0.11591E-05  4288   0.199E-02
   1 F= -.68189330E+03 E0= -.68189330E+03  d E =-.264582E-33
```

Transport needs the bands' slopes within a few kT of each edge, which a uniform mesh smooths over where a valley is narrow. So the levels were found on a 12×4×2 mesh, and its spacing was then halved, up to three times, wherever a band bends sharply near an edge. That gave 272 distinct k-points, 52 of them on the uniform mesh. 14 valence and 9 conduction bands come within 1.2 eV of the edges, and BoltzTraP2 fitted each by a Fourier series that reaches 222 Å in real space. The density, the levels and the fit took 16648 s on 16 CPUs (Intel Xeon @ 2.80GHz).

These are the levels in eV that VASP returned at the 160 k-points that come nearest to either edge, with the nearest first. V1 is the highest valence level and C1 the lowest conduction level.

| k | V3 | V2 | V1 | C1 | C2 | C3 |
| --- | --- | --- | --- | --- | --- | --- |
| (0, 0.5, 0.5) | 2.7539 | 2.7951 | 2.8127 | 3.4487 | 3.5309 | 3.5913 |
| (0, 0, 0.5) | 2.7538 | 2.7952 | 2.8133 | 3.4831 | 3.5293 | 3.5879 |
| (0, 0, 0.25) | 2.7538 | 2.7953 | 2.8132 | 3.4871 | 3.5313 | 3.5810 |
| (0, 0.125, 0.5) | 2.7538 | 2.7952 | 2.8132 | 3.4760 | 3.5323 | 3.5880 |
| (0, 0, 0.375) | 2.7538 | 2.7953 | 2.8132 | 3.4842 | 3.5299 | 3.5856 |
| (0, 0.062, 0.25) | 2.7538 | 2.7953 | 2.8132 | 3.4847 | 3.5291 | 3.5896 |
| (0, 0.062, 0.375) | 2.7538 | 2.7952 | 2.8132 | 3.4819 | 3.5294 | 3.5903 |
| (0, 0.062, 0.5) | 2.7538 | 2.7952 | 2.8132 | 3.4811 | 3.5303 | 3.5879 |
| (0, 0.062, −0.375) | 2.7538 | 2.7953 | 2.8132 | 3.4826 | 3.5323 | 3.5810 |
| (0, 0.125, 0.375) | 2.7538 | 2.7952 | 2.8132 | 3.4765 | 3.5299 | 3.5944 |
| (0, 0, 0) | 2.7537 | 2.7954 | 2.8131 | 3.4921 | 3.5321 | 3.5786 |
| (0, 0.125, 0.25) | 2.7538 | 2.7953 | 2.8131 | 3.4793 | 3.5279 | 3.5974 |
| (0, 0, 0.125) | 2.7537 | 2.7954 | 2.8131 | 3.4905 | 3.5321 | 3.5785 |
| (0, 0.062, 0) | 2.7537 | 2.7954 | 2.8131 | 3.4904 | 3.5310 | 3.5791 |
| (0, 0.062, 0.125) | 2.7537 | 2.7954 | 2.8131 | 3.4884 | 3.5293 | 3.5876 |
| (0, 0.062, −0.25) | 2.7538 | 2.7954 | 2.8131 | 3.4857 | 3.5346 | 3.5731 |
| (0, 0.062, −0.125) | 2.7537 | 2.7954 | 2.8131 | 3.4891 | 3.5342 | 3.5715 |
| (0, 0.125, 0.125) | 2.7537 | 2.7954 | 2.8131 | 3.4833 | 3.5266 | 3.5963 |
| (0, 0.125, −0.375) | 2.7538 | 2.7953 | 2.8131 | 3.4778 | 3.5354 | 3.5773 |
| (0, 0.188, 0.375) | 2.7538 | 2.7952 | 2.8131 | 3.4699 | 3.5304 | 3.5973 |
| (0, 0.188, 0.5) | 2.7538 | 2.7952 | 2.8131 | 3.4695 | 3.5339 | 3.5885 |
| (0, 0.25, 0.5) | 2.7539 | 2.7952 | 2.8130 | 3.4629 | 3.5342 | 3.5895 |
| (0, 0.125, 0) | 2.7537 | 2.7955 | 2.8130 | 3.4857 | 3.5282 | 3.5799 |
| (0, 0.125, −0.25) | 2.7538 | 2.7954 | 2.8130 | 3.4811 | 3.5375 | 3.5675 |
| (0, 0.125, −0.125) | 2.7537 | 2.7955 | 2.8130 | 3.4846 | 3.5339 | 3.5684 |
| (0, 0.188, 0.25) | 2.7538 | 2.7953 | 2.8130 | 3.4725 | 3.5269 | 3.6009 |
| (0, 0.188, −0.375) | 2.7538 | 2.7953 | 2.8130 | 3.4714 | 3.5372 | 3.5755 |
| (0, 0.25, 0.375) | 2.7538 | 2.7952 | 2.8130 | 3.4632 | 3.5303 | 3.5984 |
| (0, 0.25, 0.25) | 2.7538 | 2.7953 | 2.8129 | 3.4656 | 3.5257 | 3.5991 |
| (0, 0.188, 0) | 2.7537 | 2.7955 | 2.8129 | 3.4792 | 3.5247 | 3.5806 |
| (0, 0.188, 0.125) | 2.7537 | 2.7954 | 2.8129 | 3.4765 | 3.5240 | 3.5955 |
| (0, 0.188, −0.25) | 2.7538 | 2.7954 | 2.8129 | 3.4748 | 3.5376 | 3.5658 |
| (0, 0.25, −0.375) | 2.7538 | 2.7953 | 2.8129 | 3.4647 | 3.5368 | 3.5760 |
| (0, 0.25, −0.25) | 2.7538 | 2.7954 | 2.8128 | 3.4680 | 3.5349 | 3.5675 |
| (0, 0.375, 0.5) | 2.7539 | 2.7951 | 2.8128 | 3.4525 | 3.5322 | 3.5911 |
| (0, 0.188, −0.125) | 2.7537 | 2.7955 | 2.8128 | 3.4783 | 3.5310 | 3.5687 |
| (0, 0.25, 0.125) | 2.7538 | 2.7954 | 2.8128 | 3.4693 | 3.5217 | 3.5921 |
| (0, 0.312, 0.25) | 2.7538 | 2.7953 | 2.8128 | 3.4596 | 3.5244 | 3.5951 |
| (0, 0.312, 0.375) | 2.7539 | 2.7952 | 2.8128 | 3.4573 | 3.5296 | 3.5973 |
| (0, 0.312, 0.5) | 2.7539 | 2.7952 | 2.8128 | 3.4570 | 3.5334 | 3.5905 |
| (0, 0.312, −0.375) | 2.7539 | 2.7953 | 2.8128 | 3.4587 | 3.5348 | 3.5782 |
| (0, 0.25, 0) | 2.7538 | 2.7955 | 2.8127 | 3.4720 | 3.5212 | 3.5806 |
| (0, 0.25, −0.125) | 2.7538 | 2.7955 | 2.8127 | 3.4712 | 3.5269 | 3.5706 |
| (0, 0.375, 0.375) | 2.7539 | 2.7952 | 2.8127 | 3.4529 | 3.5289 | 3.5945 |
| (0, 0.375, −0.375) | 2.7539 | 2.7953 | 2.8127 | 3.4539 | 3.5324 | 3.5809 |
| (0, 0.438, 0.375) | 2.7539 | 2.7952 | 2.8127 | 3.4502 | 3.5285 | 3.5909 |
| (0, 0.438, 0.5) | 2.7539 | 2.7951 | 2.8127 | 3.4497 | 3.5313 | 3.5913 |
| (0, 0.375, 0.25) | 2.7538 | 2.7953 | 2.8126 | 3.4550 | 3.5234 | 3.5904 |
| (0, 0.312, 0.125) | 2.7538 | 2.7955 | 2.8126 | 3.4629 | 3.5196 | 3.5884 |
| (0, 0.312, −0.25) | 2.7538 | 2.7955 | 2.8126 | 3.4616 | 3.5311 | 3.5707 |
| (0, 0.438, −0.375) | 2.7539 | 2.7952 | 2.8126 | 3.4507 | 3.5303 | 3.5840 |
| (0, 0.5, 0.375) | 2.7539 | 2.7952 | 2.8126 | 3.4495 | 3.5290 | 3.5873 |
| (0, 0.375, −0.25) | 2.7538 | 2.7954 | 2.8125 | 3.4565 | 3.5276 | 3.5741 |
| (0, 0.5, 0.25) | 2.7538 | 2.7954 | 2.8125 | 3.4516 | 3.5236 | 3.5814 |
| (0, 0.312, 0) | 2.7538 | 2.7956 | 2.8125 | 3.4653 | 3.5183 | 3.5800 |
| (0, 0.312, −0.125) | 2.7538 | 2.7956 | 2.8125 | 3.4646 | 3.5231 | 3.5727 |
| (0, 0.375, 0.125) | 2.7538 | 2.7955 | 2.8125 | 3.4579 | 3.5180 | 3.5847 |
| (0, 0.438, 0.25) | 2.7538 | 2.7954 | 2.8125 | 3.4522 | 3.5231 | 3.5857 |
| (0, 0.438, −0.25) | 2.7538 | 2.7954 | 2.8125 | 3.4530 | 3.5251 | 3.5776 |
| (0, 0.375, 0) | 2.7538 | 2.7956 | 2.8124 | 3.4599 | 3.5161 | 3.5791 |
| (0, 0.375, −0.125) | 2.7538 | 2.7956 | 2.8124 | 3.4591 | 3.5201 | 3.5745 |
| (0, 0.438, 0.125) | 2.7538 | 2.7955 | 2.8124 | 3.4549 | 3.5171 | 3.5814 |
| (0, 0.5, 0) | 2.7538 | 2.7956 | 2.8123 | 3.4552 | 3.5142 | 3.5780 |
| (0, 0.438, 0) | 2.7538 | 2.7956 | 2.8123 | 3.4564 | 3.5147 | 3.5783 |
| (0, 0.438, −0.125) | 2.7538 | 2.7956 | 2.8123 | 3.4555 | 3.5181 | 3.5764 |
| (0, 0.5, 0.125) | 2.7538 | 2.7956 | 2.8123 | 3.4540 | 3.5172 | 3.5786 |
| (0.021, 0.5, 0.5) | 2.7205 | 2.7616 | 2.7788 | 3.4691 | 3.5520 | 3.6124 |
| (0.021, 0.5, −0.375) | 2.7204 | 2.7616 | 2.7788 | 3.4698 | 3.5506 | 3.6085 |
| (0.021, −0.438, 0.5) | 2.7205 | 2.7616 | 2.7788 | 3.4698 | 3.5523 | 3.6120 |
| (0.021, 0.5, 0.375) | 2.7204 | 2.7616 | 2.7788 | 3.4699 | 3.5496 | 3.6087 |
| (0.021, −0.438, −0.375) | 2.7204 | 2.7616 | 2.7788 | 3.4702 | 3.5500 | 3.6117 |
| (0.021, 0.438, 0.5) | 2.7205 | 2.7616 | 2.7788 | 3.4704 | 3.5524 | 3.6127 |
| (0.021, −0.438, 0.375) | 2.7204 | 2.7617 | 2.7788 | 3.4709 | 3.5508 | 3.6053 |
| (0.021, 0.438, 0.375) | 2.7204 | 2.7616 | 2.7788 | 3.4710 | 3.5493 | 3.6123 |
| (0.021, 0.438, −0.375) | 2.7204 | 2.7616 | 2.7788 | 3.4713 | 3.5519 | 3.6055 |
| (0.021, 0.5, −0.25) | 2.7203 | 2.7617 | 2.7788 | 3.4717 | 3.5455 | 3.6024 |
| (0.021, 0.5, 0.25) | 2.7203 | 2.7618 | 2.7788 | 3.4720 | 3.5440 | 3.6032 |
| (0.021, −0.438, −0.25) | 2.7203 | 2.7617 | 2.7788 | 3.4720 | 3.5448 | 3.6065 |
| (0.021, −0.375, 0.5) | 2.7204 | 2.7616 | 2.7789 | 3.4723 | 3.5533 | 3.6116 |
| (0.021, −0.375, −0.375) | 2.7204 | 2.7616 | 2.7789 | 3.4726 | 3.5503 | 3.6148 |
| (0.021, 0.438, 0.25) | 2.7203 | 2.7617 | 2.7788 | 3.4731 | 3.5437 | 3.6073 |
| (0.021, −0.438, 0.25) | 2.7203 | 2.7618 | 2.7788 | 3.4731 | 3.5453 | 3.5995 |
| (0.021, 0.438, −0.25) | 2.7203 | 2.7618 | 2.7788 | 3.4735 | 3.5472 | 3.5987 |
| (0.021, 0.375, 0.5) | 2.7204 | 2.7616 | 2.7789 | 3.4736 | 3.5533 | 3.6127 |
| (0.021, −0.375, 0.375) | 2.7204 | 2.7617 | 2.7788 | 3.4737 | 3.5529 | 3.6022 |
| (0.021, 0.375, 0.375) | 2.7204 | 2.7616 | 2.7789 | 3.4741 | 3.5496 | 3.6158 |
| (0.021, 0.5, −0.125) | 2.7203 | 2.7619 | 2.7787 | 3.4741 | 3.5390 | 3.5996 |
| (0.021, 0.5, 0.125) | 2.7203 | 2.7619 | 2.7787 | 3.4743 | 3.5379 | 3.6003 |
| (0.021, −0.438, −0.125) | 2.7203 | 2.7618 | 2.7788 | 3.4745 | 3.5388 | 3.6024 |
| (0.021, −0.375, −0.25) | 2.7203 | 2.7617 | 2.7789 | 3.4745 | 3.5450 | 3.6109 |
| (0.021, 0.375, −0.375) | 2.7204 | 2.7617 | 2.7789 | 3.4748 | 3.5540 | 3.6027 |
| (0.021, 0.5, 0) | 2.7202 | 2.7619 | 2.7787 | 3.4753 | 3.5356 | 3.5993 |
| (0.021, −0.438, 0.125) | 2.7202 | 2.7619 | 2.7787 | 3.4754 | 3.5387 | 3.5982 |
| (0.021, 0.438, 0.125) | 2.7202 | 2.7618 | 2.7788 | 3.4756 | 3.5381 | 3.6029 |
| (0.021, 0.438, −0.125) | 2.7202 | 2.7619 | 2.7788 | 3.4759 | 3.5402 | 3.5973 |
| (0.021, −0.438, 0) | 2.7202 | 2.7619 | 2.7787 | 3.4761 | 3.5359 | 3.5997 |
| (0.021, 0.375, 0.25) | 2.7203 | 2.7617 | 2.7789 | 3.4762 | 3.5442 | 3.6117 |
| (0.021, −0.375, 0.25) | 2.7203 | 2.7618 | 2.7788 | 3.4762 | 3.5477 | 3.5961 |
| (0.021, −0.312, 0.5) | 2.7204 | 2.7616 | 2.7790 | 3.4766 | 3.5546 | 3.6109 |
| (0.021, −0.312, −0.375) | 2.7204 | 2.7616 | 2.7790 | 3.4768 | 3.5510 | 3.6174 |
| (0.021, 0.438, 0) | 2.7202 | 2.7619 | 2.7788 | 3.4769 | 3.5362 | 3.5995 |
| (0.021, −0.375, −0.125) | 2.7202 | 2.7618 | 2.7789 | 3.4772 | 3.5395 | 3.6056 |
| (0.021, 0.375, −0.25) | 2.7203 | 2.7618 | 2.7789 | 3.4773 | 3.5499 | 3.5953 |
| (0.021, −0.312, 0.375) | 2.7204 | 2.7617 | 2.7790 | 3.4783 | 3.5554 | 3.5994 |
| (0.021, 0.312, 0.5) | 2.7204 | 2.7616 | 2.7790 | 3.4784 | 3.5543 | 3.6123 |
| (0.021, −0.375, 0.125) | 2.7202 | 2.7619 | 2.7788 | 3.4786 | 3.5405 | 3.5966 |
| (0.021, 0.312, 0.375) | 2.7204 | 2.7616 | 2.7791 | 3.4788 | 3.5504 | 3.6185 |
| (0.021, −0.312, −0.25) | 2.7203 | 2.7616 | 2.7790 | 3.4788 | 3.5459 | 3.6154 |
| (0.021, 0.375, 0.125) | 2.7202 | 2.7618 | 2.7789 | 3.4791 | 3.5391 | 3.6060 |
| (0.021, −0.375, 0) | 2.7202 | 2.7619 | 2.7788 | 3.4791 | 3.5371 | 3.6006 |
| (0.021, 0.312, −0.375) | 2.7204 | 2.7617 | 2.7790 | 3.4798 | 3.5562 | 3.6003 |
| (0.021, 0.375, −0.125) | 2.7202 | 2.7619 | 2.7789 | 3.4799 | 3.5425 | 3.5954 |
| (0.021, 0.375, 0) | 2.7202 | 2.7619 | 2.7789 | 3.4808 | 3.5378 | 3.6001 |
| (0.021, 0.312, 0.25) | 2.7203 | 2.7616 | 2.7791 | 3.4811 | 3.5453 | 3.6161 |
| (0.021, −0.312, 0.25) | 2.7203 | 2.7618 | 2.7789 | 3.4812 | 3.5510 | 3.5929 |
| (0.021, −0.312, −0.125) | 2.7202 | 2.7617 | 2.7790 | 3.4819 | 3.5409 | 3.6093 |
| (0.021, −0.25, 0.5) | 2.7204 | 2.7616 | 2.7791 | 3.4823 | 3.5555 | 3.6099 |
| (0.021, 0, 0) | 2.7201 | 2.7616 | 2.7797 | 3.5122 | 3.5526 | 3.6045 |
| (0.021, 0, 0.125) | 2.7201 | 2.7616 | 2.7797 | 3.5110 | 3.5531 | 3.6016 |
| (0.021, 0, −0.125) | 2.7201 | 2.7616 | 2.7797 | 3.5104 | 3.5523 | 3.6042 |
| (0.021, 0.062, 0) | 2.7201 | 2.7616 | 2.7797 | 3.5111 | 3.5522 | 3.6033 |
| (0.021, −0.25, −0.375) | 2.7204 | 2.7616 | 2.7792 | 3.4824 | 3.5517 | 3.6186 |
| (0.021, 0, 0.25) | 2.7202 | 2.7616 | 2.7796 | 3.5078 | 3.5527 | 3.6022 |
| (0.021, 0, −0.25) | 2.7202 | 2.7616 | 2.7796 | 3.5070 | 3.5517 | 3.6054 |
| (0.021, 0.062, 0.125) | 2.7201 | 2.7616 | 2.7796 | 3.5095 | 3.5506 | 3.6104 |
| (0.021, 0.062, 0.25) | 2.7202 | 2.7616 | 2.7796 | 3.5061 | 3.5504 | 3.6106 |
| (0.021, 0.062, −0.25) | 2.7202 | 2.7616 | 2.7796 | 3.5062 | 3.5546 | 3.5977 |
| (0.021, 0.062, −0.125) | 2.7201 | 2.7616 | 2.7796 | 3.5096 | 3.5546 | 3.5963 |
| (0.021, 0.125, 0) | 2.7201 | 2.7616 | 2.7796 | 3.5069 | 3.5500 | 3.6023 |
| (0.021, 0.125, 0.125) | 2.7201 | 2.7616 | 2.7796 | 3.5049 | 3.5481 | 3.6181 |
| (0.021, −0.062, 0) | 2.7201 | 2.7616 | 2.7796 | 3.5099 | 3.5511 | 3.6049 |
| (0.021, −0.062, 0.125) | 2.7201 | 2.7616 | 2.7796 | 3.5089 | 3.5545 | 3.5952 |
| (0.021, −0.062, −0.25) | 2.7202 | 2.7616 | 2.7796 | 3.5040 | 3.5500 | 3.6133 |
| (0.021, −0.062, −0.125) | 2.7201 | 2.7616 | 2.7796 | 3.5077 | 3.5498 | 3.6139 |
| (0.021, 0, 0.375) | 2.7203 | 2.7616 | 2.7795 | 3.5048 | 3.5514 | 3.6064 |
| (0.021, 0, 0.5) | 2.7203 | 2.7616 | 2.7795 | 3.5034 | 3.5505 | 3.6094 |
| (0.021, 0, −0.375) | 2.7203 | 2.7616 | 2.7795 | 3.5043 | 3.5508 | 3.6085 |
| (0.021, 0.062, 0.375) | 2.7203 | 2.7616 | 2.7795 | 3.5031 | 3.5504 | 3.6112 |
| (0.021, 0.062, 0.5) | 2.7203 | 2.7616 | 2.7795 | 3.5021 | 3.5510 | 3.6097 |
| (0.021, 0.062, −0.375) | 2.7203 | 2.7617 | 2.7795 | 3.5033 | 3.5526 | 3.6043 |
| (0.021, 0.125, 0.25) | 2.7202 | 2.7616 | 2.7795 | 3.5011 | 3.5490 | 3.6182 |
| (0.021, 0.125, 0.375) | 2.7203 | 2.7616 | 2.7795 | 3.4982 | 3.5507 | 3.6154 |
| (0.021, 0.125, −0.25) | 2.7202 | 2.7617 | 2.7795 | 3.5021 | 3.5576 | 3.5917 |
| (0.021, 0.125, −0.125) | 2.7201 | 2.7617 | 2.7795 | 3.5055 | 3.5551 | 3.5916 |
| (0.021, −0.125, 0) | 2.7201 | 2.7616 | 2.7795 | 3.5048 | 3.5484 | 3.6046 |
| (0.021, −0.125, 0.125) | 2.7201 | 2.7617 | 2.7795 | 3.5040 | 3.5536 | 3.5923 |
| (0.021, −0.125, −0.25) | 2.7202 | 2.7616 | 2.7795 | 3.4983 | 3.5491 | 3.6195 |
| (0.021, −0.125, −0.125) | 2.7202 | 2.7616 | 2.7795 | 3.5021 | 3.5474 | 3.6202 |
| (0.021, −0.062, 0.25) | 2.7202 | 2.7617 | 2.7795 | 3.5057 | 3.5558 | 3.5947 |
| (0.021, −0.062, 0.375) | 2.7203 | 2.7617 | 2.7795 | 3.5025 | 3.5540 | 3.6017 |
| (0.021, −0.062, 0.5) | 2.7203 | 2.7616 | 2.7795 | 3.5009 | 3.5519 | 3.6090 |
| (0.021, −0.062, −0.375) | 2.7203 | 2.7616 | 2.7795 | 3.5014 | 3.5507 | 3.6125 |
| (0.021, 0.125, 0.5) | 2.7203 | 2.7616 | 2.7794 | 3.4974 | 3.5528 | 3.6101 |
| (0.021, 0.125, −0.375) | 2.7203 | 2.7617 | 2.7794 | 3.4989 | 3.5555 | 3.6008 |
| (0.021, 0.188, 0) | 2.7201 | 2.7617 | 2.7794 | 3.5006 | 3.5468 | 3.6018 |
| (0.021, 0.188, 0.125) | 2.7202 | 2.7616 | 2.7794 | 3.4983 | 3.5455 | 3.6162 |
| (0.021, 0.188, 0.25) | 2.7202 | 2.7616 | 2.7794 | 3.4944 | 3.5479 | 3.6215 |
| (0.021, 0.188, 0.375) | 2.7203 | 2.7616 | 2.7794 | 3.4917 | 3.5511 | 3.6184 |
| (0.021, 0.188, −0.125) | 2.7202 | 2.7617 | 2.7794 | 3.4994 | 3.5530 | 3.5906 |
| (0.021, −0.188, 0) | 2.7201 | 2.7617 | 2.7794 | 3.4980 | 3.5451 | 3.6039 |

BoltzTraP2 returned 2.8133 eV for the valence band's top and 3.4488 eV for the conduction band's bottom. Their difference is a gap of 0.635 eV, against 0.623 eV in the run that relaxed the cell, which had rVV10 and other settings. A semilocal gap is too narrow, and a hybrid functional widens it by mixing in exact exchange. In separate runs in our DFT code, the dielectric-dependent hybrid of r²SCAN made this state's gap 0.762 eV wider than r²SCAN did, so for transport the two sides were moved that much further apart. That matters only for carriers that heat excites across it, and leaves the masses as they are.

A series can swing between its points, so 24 further k-points beside the edges were calculated and kept out of the fit:

| k | V1 calculated | V1 fitted | C1 calculated | C1 fitted |
| --- | --- | --- | --- | --- |
| (−0.002, 0.011, 0.035) | 2.8127 | 2.8126 | 3.4921 | 3.4921 |
| (0.013, −0.028, 0.026) | 2.7997 | 2.7996 | 3.4996 | 3.4996 |
| (0.008, 0.071, −0.095) | 2.8079 | 2.8079 | 3.4925 | 3.4925 |
| (0.034, −0.057, −0.176) | 2.7270 | 2.7273 | 3.5381 | 3.5381 |
| (−0.002, 0.011, −0.464) | 2.8128 | 2.8128 | 3.4834 | 3.4834 |
| (0.013, −0.028, −0.474) | 2.7997 | 2.7996 | 3.4906 | 3.4906 |
| (0.008, 0.071, 0.405) | 2.8080 | 2.8079 | 3.4844 | 3.4844 |
| (0.034, −0.057, 0.324) | 2.7268 | 2.7271 | 3.5362 | 3.5362 |
| (−0.002, 0.261, 0.035) | 2.8122 | 2.8122 | 3.4704 | 3.4704 |
| (0.013, 0.222, 0.026) | 2.7994 | 2.7992 | 3.4839 | 3.4838 |
| (0.008, 0.321, −0.095) | 2.8074 | 2.8073 | 3.4676 | 3.4677 |
| (0.034, 0.193, −0.176) | 2.7268 | 2.7271 | 3.5303 | 3.5303 |
| (−0.002, 0.261, −0.464) | 2.8124 | 2.8125 | 3.4623 | 3.4623 |
| (0.013, 0.222, −0.474) | 2.7995 | 2.7994 | 3.4749 | 3.4749 |
| (0.008, 0.321, 0.405) | 2.8076 | 2.8075 | 3.4599 | 3.4599 |
| (0.034, 0.193, 0.324) | 2.7265 | 2.7268 | 3.5253 | 3.5253 |
| (−0.002, −0.489, 0.035) | 2.8118 | 2.8118 | 3.4554 | 3.4554 |
| (0.013, 0.472, 0.026) | 2.7988 | 2.7987 | 3.4635 | 3.4635 |
| (0.008, −0.429, −0.095) | 2.8072 | 2.8072 | 3.4586 | 3.4586 |
| (0.034, 0.443, −0.176) | 2.7260 | 2.7263 | 3.5071 | 3.5072 |
| (−0.002, −0.489, −0.464) | 2.8122 | 2.8122 | 3.4491 | 3.4491 |
| (0.013, 0.472, −0.474) | 2.7991 | 2.7989 | 3.4572 | 3.4572 |
| (0.008, −0.429, 0.405) | 2.8074 | 2.8073 | 3.4537 | 3.4536 |
| (0.034, 0.443, 0.324) | 2.7258 | 2.7261 | 3.5043 | 3.5043 |

Over all the bands, weighted by how near each level is to its edge, the root mean square miss is 0.1 meV. The series doesn't overshoot the calculated edges.

### Valleys and band edges

A valley is a minimum of a band's distance from the gap. Minima with a barrier of under 15 meV between them count as one valley, which is placed at a point of symmetry if it holds one, and its depth is that of its lowest point. These lie within 0.3 eV of their edge. Copies are those that symmetry makes, less any that are joined in that way, and more copies or bands hold more carriers at the same energy.

| Carriers | k | Depth (eV) | Copies | Bands |
| --- | --- | --- | --- | --- |
| holes | (0, 0, 0.5) | 0.000 | 1 | 1 |
| holes | (0, 0.5, 0) | 0.018 | 1 | 1 |
| holes | (0, 0.5, 0.5) | 0.059 | 1 | 1 |
| electrons | (0, 0.5, 0.5) | 0.000 | 1 | 1 |
| electrons | (0, 0.5, 0) | 0.065 | 1 | 1 |
| electrons | (0, 0.5, 0) | 0.117 | 1 | 1 |
| electrons | (0, 0, 0.5) | 0.262 | 1 | 1 |

The highest valence band is 0.99 eV wide among the calculated points, and the lowest conduction band 0.87 eV.

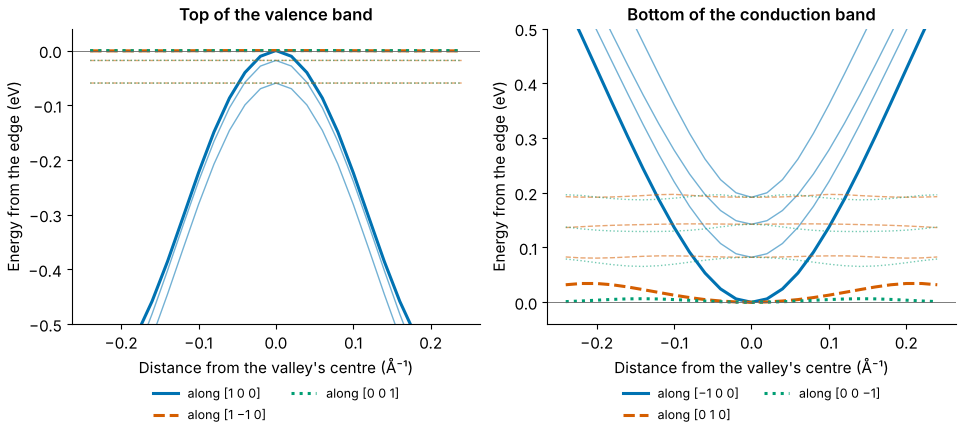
The interpolated bands of Zr2Si3Se9O (S3) near each edge, in r²SCAN, along the three principal axes of that side's conductivity. Thick lines are the band at the edge, and thin ones any of the next three that come into view. The two panels have their own scales.

The band at the holes' edge, in eV from that edge, through k = (0, 0, 0.5):

| Distance (Å⁻¹) | Along [1 0 0] | Along [1 −1 0] | Along [0 0 1] |
| --- | --- | --- | --- |
| −0.24 | −0.6240 | −0.0006 | −0.0001 |
| −0.22 | −0.6013 | −0.0006 | −0.0001 |
| −0.20 | −0.5669 | −0.0006 | −0.0001 |
| −0.18 | −0.5194 | −0.0006 | −0.0002 |
| −0.16 | −0.4583 | −0.0005 | −0.0002 |
| −0.14 | −0.3854 | −0.0005 | −0.0002 |
| −0.12 | −0.3048 | −0.0004 | −0.0002 |
| −0.10 | −0.2235 | −0.0003 | −0.0002 |
| −0.08 | −0.1488 | −0.0002 | −0.0001 |
| −0.06 | −0.0868 | −0.0001 | −0.0001 |
| −0.04 | −0.0402 | −0.0001 | −0.0001 |
| −0.02 | −0.0105 | −0.0001 | −0.0001 |
| 0.00 | 0.0000 | 0.0000 | 0.0000 |
| 0.02 | −0.0105 | −0.0001 | −0.0001 |
| 0.04 | −0.0402 | −0.0001 | −0.0001 |
| 0.06 | −0.0868 | −0.0001 | −0.0001 |
| 0.08 | −0.1488 | −0.0002 | −0.0001 |
| 0.10 | −0.2235 | −0.0003 | −0.0002 |
| 0.12 | −0.3048 | −0.0004 | −0.0002 |
| 0.14 | −0.3854 | −0.0005 | −0.0002 |
| 0.16 | −0.4583 | −0.0005 | −0.0002 |
| 0.18 | −0.5194 | −0.0006 | −0.0002 |
| 0.20 | −0.5669 | −0.0006 | −0.0001 |
| 0.22 | −0.6013 | −0.0006 | −0.0001 |
| 0.24 | −0.6240 | −0.0006 | −0.0001 |

Its rise is its mean move away from the gap at ±0.04 Å⁻¹, and a parabola has m/mₑ = 3.81 eV Å² × k² over that rise. These masses are the fitted series' at this one point, and the next section's average over all the warm carriers.

| Along | Rise (meV) | Mass (mₑ) |
| --- | --- | --- |
| [1 0 0] | 40.20 | 0.15 |
| [1 −1 0] | 0.10 | flat |
| [0 0 1] | 0.10 | flat |

The band at the electrons' edge, in eV from that edge, through k = (0, 0.5, 0.5):

| Distance (Å⁻¹) | Along [−1 0 0] | Along [0 1 0] | Along [0 0 −1] |
| --- | --- | --- | --- |
| −0.24 | 0.5486 | 0.0319 | 0.0011 |
| −0.22 | 0.4881 | 0.0342 | 0.0023 |
| −0.20 | 0.4262 | 0.0342 | 0.0037 |
| −0.18 | 0.3641 | 0.0319 | 0.0051 |
| −0.16 | 0.3030 | 0.0279 | 0.0061 |
| −0.14 | 0.2440 | 0.0230 | 0.0064 |
| −0.12 | 0.1882 | 0.0179 | 0.0059 |
| −0.10 | 0.1369 | 0.0129 | 0.0048 |
| −0.08 | 0.0914 | 0.0085 | 0.0035 |
| −0.06 | 0.0533 | 0.0048 | 0.0021 |
| −0.04 | 0.0243 | 0.0022 | 0.0009 |
| −0.02 | 0.0061 | 0.0005 | 0.0002 |
| 0.00 | −0.0001 | −0.0001 | −0.0001 |
| 0.02 | 0.0061 | 0.0005 | 0.0002 |
| 0.04 | 0.0243 | 0.0022 | 0.0009 |
| 0.06 | 0.0533 | 0.0048 | 0.0021 |
| 0.08 | 0.0914 | 0.0085 | 0.0035 |
| 0.10 | 0.1369 | 0.0129 | 0.0048 |
| 0.12 | 0.1882 | 0.0179 | 0.0059 |
| 0.14 | 0.2440 | 0.0230 | 0.0064 |
| 0.16 | 0.3030 | 0.0279 | 0.0061 |
| 0.18 | 0.3641 | 0.0319 | 0.0051 |
| 0.20 | 0.4262 | 0.0342 | 0.0037 |
| 0.22 | 0.4881 | 0.0342 | 0.0023 |
| 0.24 | 0.5486 | 0.0319 | 0.0011 |

Its rises and masses are found in the same way.

| Along | Rise (meV) | Mass (mₑ) |
| --- | --- | --- |
| [−1 0 0] | 24.40 | 0.25 |
| [0 1 0] | 2.30 | 2.7 |
| [0 0 −1] | 1.00 | 6.1 |

### Effective masses

The mass that counts for conduction averages over every valley and band that the carriers occupy. With one time τ between collisions, σ = ne²τ/m, so the calculated σ/τ and n give the tensor 1/m without any knowledge of τ.

For holes at 300 K, BoltzTraP2 returned these densities and conductivities, with σ/τ in 10¹⁶ S/(m s):

| Fermi level into the band (eV) | Holes per cm³ | xx | xy | xz | yy | yz | zz |
| --- | --- | --- | --- | --- | --- | --- | --- |
| −0.230 | 1.18×10¹⁶ | 0.2121 | 0.0001 | 0.0000 | 0.0000 | 0.0000 | 0.0000 |
| −0.210 | 2.55×10¹⁶ | 0.4598 | 0.0001 | −0.0001 | 0.0000 | 0.0000 | 0.0000 |
| −0.190 | 5.54×10¹⁶ | 0.9964 | 0.0003 | −0.0002 | 0.0000 | 0.0000 | 0.0000 |
| −0.170 | 1.20×10¹⁷ | 2.1589 | 0.0006 | −0.0004 | 0.0000 | 0.0000 | 0.0000 |
| −0.150 | 2.60×10¹⁷ | 4.6755 | 0.0013 | −0.0009 | 0.0000 | 0.0000 | 0.0000 |
| −0.130 | 5.62×10¹⁷ | 10.1147 | 0.0028 | −0.0018 | 0.0001 | 0.0000 | 0.0001 |
| −0.110 | 1.21×10¹⁸ | 21.8322 | 0.0061 | −0.0040 | 0.0002 | 0.0000 | 0.0001 |
| −0.090 | 2.61×10¹⁸ | 46.8952 | 0.0130 | −0.0085 | 0.0005 | 0.0000 | 0.0003 |
| −0.070 | 5.55×10¹⁸ | 99.7087 | 0.0277 | −0.0182 | 0.0010 | 0.0000 | 0.0006 |
| −0.050 | 1.16×10¹⁹ | 207.6710 | 0.0578 | −0.0379 | 0.0020 | −0.0001 | 0.0011 |
| −0.030 | 2.32×10¹⁹ | 415.9960 | 0.1157 | −0.0758 | 0.0037 | −0.0001 | 0.0021 |
| −0.010 | 4.38×10¹⁹ | 780.6180 | 0.2172 | −0.1423 | 0.0060 | −0.0002 | 0.0037 |
| +0.010 | 7.55×10¹⁹ | 1336.8300 | 0.3719 | −0.2436 | 0.0084 | −0.0004 | 0.0057 |

Between those rows, the 1.0×10¹⁷ holes per cm³ of a net doping of 10¹⁷ have this σ/τ, in the same unit:

```
    1.7995     0.0005    -0.0003
    0.0005     0.0000     0.0000
   -0.0003     0.0000     0.0000
```

Dividing by ne²/mₑ = 0.2818, also in that unit, gives 1/m in 1/mₑ:

```
    6.386     0.002    -0.001
    0.002     0.000     0.000
   -0.001     0.000     0.000
```

Its principal masses are 0.16 along [1 0 0], over 30 along [−1 1 0] and over 30 along [0 0 1]. The conductivity mass of grains side by side is their harmonic mean, 0.470 mₑ. The Fermi level lies 0.175 eV from the edge, inside the gap, where one parabolic band of free electrons would hold 2.91×10¹⁶ per cm³. The density-of-states mass is therefore (1.00×10¹⁷/2.91×10¹⁶)^(2/3) = 2.28 mₑ.

With four different tenths of the k-points left out of the fit, though never the two at the edges, the conductivity mass is 0.4694, 0.4695, 0.4697 and 0.4697. Its largest change, 4.2×10⁻⁴ mₑ, is taken as the error from the sampling.

For electrons at 300 K, BoltzTraP2 returned these densities and conductivities, with σ/τ in 10¹⁶ S/(m s):

| Fermi level into the band (eV) | Electrons per cm³ | xx | xy | xz | yy | yz | zz |
| --- | --- | --- | --- | --- | --- | --- | --- |
| −0.207 | 1.34×10¹⁶ | 0.1437 | 0.0000 | 0.0000 | 0.0056 | 0.0001 | 0.0010 |
| −0.187 | 2.91×10¹⁶ | 0.3115 | 0.0000 | −0.0001 | 0.0122 | 0.0002 | 0.0021 |
| −0.167 | 6.31×10¹⁶ | 0.6750 | 0.0001 | −0.0001 | 0.0265 | 0.0004 | 0.0046 |
| −0.147 | 1.37×10¹⁷ | 1.4620 | 0.0001 | −0.0003 | 0.0573 | 0.0008 | 0.0099 |
| −0.127 | 2.96×10¹⁷ | 3.1640 | 0.0003 | −0.0006 | 0.1239 | 0.0018 | 0.0215 |
| −0.107 | 6.39×10¹⁷ | 6.8340 | 0.0006 | −0.0014 | 0.2669 | 0.0040 | 0.0464 |
| −0.087 | 1.38×10¹⁸ | 14.7014 | 0.0013 | −0.0029 | 0.5711 | 0.0086 | 0.0996 |
| −0.067 | 2.93×10¹⁸ | 31.3572 | 0.0028 | −0.0062 | 1.2044 | 0.0187 | 0.2112 |
| −0.047 | 6.16×10¹⁸ | 65.7341 | 0.0060 | −0.0131 | 2.4659 | 0.0406 | 0.4379 |
| −0.027 | 1.25×10¹⁹ | 133.3330 | 0.0135 | −0.0265 | 4.7695 | 0.0876 | 0.8708 |
| −0.007 | 2.41×10¹⁹ | 255.7820 | 0.0306 | −0.0506 | 8.3661 | 0.1851 | 1.6230 |
| +0.013 | 4.30×10¹⁹ | 453.3090 | 0.0691 | −0.0892 | 12.7416 | 0.3699 | 2.7960 |
| +0.033 | 7.03×10¹⁹ | 733.8780 | 0.1436 | −0.1435 | 16.5220 | 0.6735 | 4.5016 |

Between those rows, the 1.0×10¹⁷ electrons per cm³ of a net doping of 10¹⁷ have this σ/τ, in the same unit:

```
    1.0696     0.0001    -0.0002
    0.0001     0.0419     0.0006
   -0.0002     0.0006     0.0073
```

Dividing by ne²/mₑ = 0.2818, also in that unit, gives 1/m in 1/mₑ:

```
    3.796     0.000    -0.001
    0.000     0.149     0.002
   -0.001     0.002     0.026
```

Its principal masses are 0.26 along [1 0 0], 6.7 along [0 1 0] and over 30 along [0 0 1]. The conductivity mass of grains side by side is their harmonic mean, 0.756 mₑ. The Fermi level lies 0.156 eV from the edge, inside the gap, where one parabolic band of free electrons would hold 6.10×10¹⁶ per cm³. The density-of-states mass is therefore (1.00×10¹⁷/6.10×10¹⁶)^(2/3) = 1.39 mₑ.

With four different tenths of the k-points left out of the fit, though never the two at the edges, the conductivity mass is 0.7558, 0.7555, 0.7558 and 0.7556. Its largest change, 1.9×10⁻⁴ mₑ, is taken as the error from the sampling. BoltzTraP2's four fits and sums, for both carriers, took 51 s on 4 CPUs (AMD EPYC).

Hotter carriers reach further from the edge, where a band is no longer a parabola and other valleys begin:

| Carriers | T (K) | Lightest | Middle | Heaviest | Conductivity mass | Density-of-states mass |
| --- | --- | --- | --- | --- | --- | --- |
| holes | 300 | 0.157 | over 30 | over 30 | 0.470 | 2.28 |
| holes | 600 | 0.165 | over 30 | over 30 | 0.494 | 1.70 |
| holes | 900 | 0.173 | over 30 | over 30 | 0.519 | 1.41 |
| electrons | 300 | 0.263 | 6.72 | over 30 | 0.756 | 1.39 |
| electrons | 600 | 0.279 | 15.0 | over 30 | 0.815 | 1.30 |
| electrons | 900 | 0.294 | 25.2 | over 30 | 0.867 | 1.28 |

### The undoped crystal

A band holds carriers as N = 2(m kT/2πħ²)^(3/2) levels at its edge would, with m the density-of-states mass above. Heat then excites nᵢ = √(N_c N_v) exp(−E_g/2kT) of each kind. The gap is 0.635 + 0.762 = 1.397 eV, with the correction from the dielectric-dependent hybrid of r²SCAN, and is kept at its value for atoms at rest. Hybrids differ in how much exact exchange they mix in, and so in the gap. In the calculation of this polymorph's optics, HSE06 widens it by 1.021 − 0.615 = 0.406 eV. That would multiply nᵢ at 300 K by exp((0.762 − 0.406) eV/2kT), which is about 980, and shows how uncertain nᵢ is.

| T (K) | N_c (per cm³) | N_v (per cm³) | E_g/2kT | nᵢ (per cm³) | Fermi level above the valence top (eV) |
| --- | --- | --- | --- | --- | --- |
| 300 | 4.11×10¹⁹ | 8.61×10¹⁹ | 27.03 | 1.09×10⁸ | 0.708 |
| 600 | 1.06×10²⁰ | 1.57×10²⁰ | 13.51 | 1.74×10¹⁴ | 0.709 |
| 900 | 1.89×10²⁰ | 2.19×10²⁰ | 9.01 | 2.49×10¹⁶ | 0.704 |

### Limits

A mass's error bar is its largest change when a tenth of the k-points is left out of the fit. That covers the sampling alone, and not the functional or the model. Along [−1 1 0] and [0 0 1] the holes' mass is over 3, so their motion that way would be by hopping, and band transport's values along it aren't to be believed. Along [0 1 0] and [0 0 1] the electrons' mass is over 3, so their motion that way would be by hopping, and band transport's values along it aren't to be believed. Spin–orbit coupling is left out of S3, though heavy elements make up much of a band edge in the run that relaxed the cell, so that side's mass is uncertain. No Boltzmann mobility is given. It would need the static permittivity and the elastic constants of this cell from DFT. Whether the crystal can be doped is a question for its defects.

## Thermoelectric transport in Zr2Si3Se9O (S3)

The bands are VASP's, in r²SCAN, with a Hubbard U where the polymorph has one.

The values are those of state S3, which stands for the polymorph. The bands, and any rates of scattering, are those of the calculation of the carriers.

### From the bands alone

The Seebeck coefficient S is the mean entropy that a carrier takes with it, over its charge. It depends on how the time between collisions changes with energy, and not on its size, so with few carriers, all of one kind, the bands nearly settle it. Rigid bands are filled to each doping. Two simple models show how much it hangs on the scattering: one time for all carriers, and a rate in proportion to the density of states, as sound waves give. σ/τ is the conductivity for each second of that one time. A mean S is tr(σS)/tr σ, in which each direction counts by its conductivity, so off-diagonal terms can put it outside the three entries shown. The second model's rate can turn the sign of S, which is that model's doing and no prediction. Where heat excites about as many carriers as the doping gives, electrons and holes cancel in S, which then hangs on the gap and on the ratio of their times.

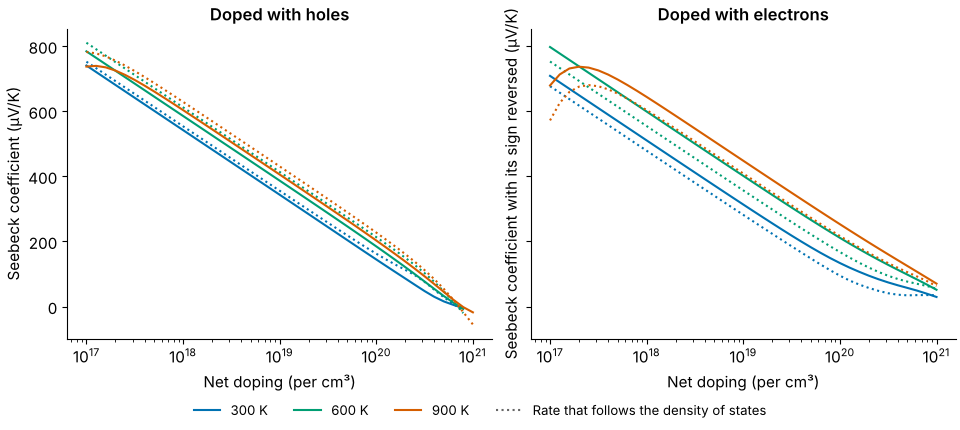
The Seebeck coefficient of Zr2Si3Se9O (S3) from its bands alone, for grains side by side. Solid lines give every carrier the same time between collisions, and dotted ones a rate of scattering in proportion to the density of states.

With holes, BoltzTraP2's sums give the following, with S in μV/K:

| T (K) | Net doping per cm³ | Fermi level into the band (eV) | S xx | S yy | S zz | Mean S | Mean S in the second model | σ/τ (S/(m s)) |
| --- | --- | --- | --- | --- | --- | --- | --- | --- |
| 300 | 10¹⁷ | −0.175 | +741 | +652 | +698 | +741 | +752 | 6.00×10¹⁵ |
| 300 | 3×10¹⁷ | −0.146 | +646 | +557 | +603 | +646 | +658 | 1.80×10¹⁶ |
| 300 | 10¹⁸ | −0.115 | +542 | +453 | +500 | +542 | +554 | 6.00×10¹⁶ |
| 300 | 3×10¹⁸ | −0.086 | +448 | +359 | +406 | +448 | +459 | 1.80×10¹⁷ |
| 300 | 10¹⁹ | −0.054 | +344 | +256 | +305 | +344 | +356 | 5.99×10¹⁷ |
| 300 | 3×10¹⁹ | −0.022 | +249 | +163 | +219 | +249 | +262 | 1.79×10¹⁸ |
| 300 | 10²⁰ | +0.022 | +145 | +75 | +156 | +145 | +162 | 5.87×10¹⁸ |
| 300 | 3×10²⁰ | +0.101 | +52 | +71 | +139 | +52 | +81 | 1.67×10¹⁹ |
| 600 | 10¹⁷ | −0.381 | +784 | +759 | +905 | +784 | +811 | 5.71×10¹⁵ |
| 600 | 3×10¹⁷ | −0.324 | +690 | +676 | +814 | +690 | +716 | 1.71×10¹⁶ |
| 600 | 10¹⁸ | −0.261 | +586 | +574 | +711 | +586 | +612 | 5.71×10¹⁶ |
| 600 | 3×10¹⁸ | −0.204 | +491 | +480 | +617 | +491 | +518 | 1.71×10¹⁷ |
| 600 | 10¹⁹ | −0.141 | +387 | +379 | +516 | +387 | +414 | 5.70×10¹⁷ |
| 600 | 3×10¹⁹ | −0.080 | +292 | +291 | +428 | +292 | +319 | 1.70×10¹⁸ |
| 600 | 10²⁰ | −0.004 | +185 | +216 | +342 | +185 | +213 | 5.60×10¹⁸ |
| 600 | 3×10²⁰ | +0.104 | +82 | +211 | +268 | +82 | +109 | 1.59×10¹⁹ |
| 900 | 10¹⁷ | −0.592 | +738 | −932 | −872 | +737 | +782 | 5.93×10¹⁵ |
| 900 | 3×10¹⁷ | −0.511 | +700 | −676 | −165 | +700 | +728 | 1.65×10¹⁶ |
| 900 | 10¹⁸ | −0.418 | +604 | +341 | +749 | +604 | +629 | 5.43×10¹⁶ |
| 900 | 3×10¹⁸ | −0.332 | +510 | +744 | +856 | +510 | +535 | 1.63×10¹⁷ |
| 900 | 10¹⁹ | −0.237 | +406 | +722 | +778 | +406 | +431 | 5.41×10¹⁷ |
| 900 | 3×10¹⁹ | −0.148 | +310 | +644 | +686 | +310 | +335 | 1.62×10¹⁸ |
| 900 | 10²⁰ | −0.039 | +203 | +571 | +584 | +203 | +227 | 5.31×10¹⁸ |
| 900 | 3×10²⁰ | +0.099 | +98 | +526 | +485 | +98 | +118 | 1.50×10¹⁹ |
| 900 | 10²¹ | +0.472 | −19 | +303 | +271 | −18 | −55 | 2.44×10¹⁹ |

With four different tenths of the k-points left out of the fit, the mean S at 300 K and 10¹⁹ holes per cm³ is +343.7, +343.7, +343.7 and +343.7.

With electrons, BoltzTraP2's sums give the following, with S in μV/K:

| T (K) | Net doping per cm³ | Fermi level into the band (eV) | S xx | S yy | S zz | Mean S | Mean S in the second model | σ/τ (S/(m s)) |
| --- | --- | --- | --- | --- | --- | --- | --- | --- |
| 300 | 10¹⁷ | −0.156 | −712 | −630 | −699 | −709 | −677 | 3.73×10¹⁵ |
| 300 | 3×10¹⁷ | −0.127 | −617 | −535 | −604 | −614 | −582 | 1.12×10¹⁶ |
| 300 | 10¹⁸ | −0.096 | −514 | −431 | −501 | −511 | −479 | 3.73×10¹⁶ |
| 300 | 3×10¹⁸ | −0.067 | −419 | −336 | −408 | −416 | −385 | 1.12×10¹⁷ |
| 300 | 10¹⁹ | −0.034 | −317 | −232 | −309 | −314 | −282 | 3.71×10¹⁷ |
| 300 | 3×10¹⁹ | 0.000 | −225 | −135 | −229 | −222 | −190 | 1.10×10¹⁸ |
| 300 | 10²⁰ | +0.050 | −135 | −39 | −166 | −134 | −95 | 3.53×10¹⁸ |
| 300 | 3×10²⁰ | +0.125 | −76 | −29 | −98 | −76 | −42 | 1.00×10¹⁹ |
| 300 | 10²¹ | +0.281 | −30 | +13 | +32 | −29 | −35 | 3.01×10¹⁹ |
| 600 | 10¹⁷ | −0.360 | −799 | −700 | −807 | −798 | −753 | 3.46×10¹⁵ |
| 600 | 3×10¹⁷ | −0.303 | −705 | −605 | −712 | −703 | −658 | 1.04×10¹⁶ |
| 600 | 10¹⁸ | −0.241 | −601 | −502 | −608 | −599 | −555 | 3.46×10¹⁶ |
| 600 | 3×10¹⁸ | −0.184 | −506 | −407 | −514 | −505 | −460 | 1.04×10¹⁷ |
| 600 | 10¹⁹ | −0.120 | −403 | −304 | −411 | −402 | −357 | 3.45×10¹⁷ |
| 600 | 3×10¹⁹ | −0.059 | −310 | −210 | −318 | −309 | −264 | 1.03×10¹⁸ |
| 600 | 10²⁰ | +0.016 | −212 | −114 | −218 | −211 | −168 | 3.37×10¹⁸ |
| 600 | 3×10²⁰ | +0.108 | −132 | −50 | −116 | −132 | −97 | 9.72×10¹⁸ |
| 600 | 10²¹ | +0.281 | −52 | +16 | +23 | −52 | −55 | 2.88×10¹⁹ |
| 900 | 10¹⁷ | −0.581 | −678 | −742 | −823 | −679 | −572 | 3.76×10¹⁵ |
| 900 | 3×10¹⁷ | −0.499 | −729 | −652 | −733 | −728 | −678 | 9.93×10¹⁵ |
| 900 | 10¹⁸ | −0.406 | −645 | −549 | −630 | −644 | −604 | 3.25×10¹⁶ |
| 900 | 3×10¹⁸ | −0.321 | −553 | −455 | −536 | −551 | −512 | 9.74×10¹⁶ |
| 900 | 10¹⁹ | −0.227 | −449 | −351 | −432 | −448 | −409 | 3.24×10¹⁷ |
| 900 | 3×10¹⁹ | −0.138 | −355 | −258 | −337 | −354 | −316 | 9.69×10¹⁷ |
| 900 | 10²⁰ | −0.034 | −254 | −158 | −231 | −253 | −217 | 3.19×10¹⁸ |
| 900 | 3×10²⁰ | +0.080 | −165 | −76 | −128 | −164 | −137 | 9.24×10¹⁸ |
| 900 | 10²¹ | +0.273 | −71 | +9 | +6 | −71 | −63 | 2.70×10¹⁹ |

With four different tenths of the k-points left out of the fit, the mean S at 300 K and 10¹⁹ electrons per cm³ is −313.6, −313.6, −313.6 and −313.6.

### Limits

The error bar on a Seebeck coefficient from the bands alone is its largest change when a tenth of the k-points is left out of the fit. That covers the sampling alone, and not the functional or the model. Along [−1 1 0] and [0 0 1] the holes' mass is over 3, so their motion that way would be by hopping, and band transport's values along it aren't to be believed. Along [0 1 0] and [0 0 1] the electrons' mass is over 3, so their motion that way would be by hopping, and band transport's values along it aren't to be believed. Spin–orbit coupling is left out of S3, though heavy elements make up much of a band edge in the run that relaxed the cell, so that side's mass is uncertain. No power factor is given. It would need the static permittivity and the elastic constants of this cell from DFT. The bands are taken as rigid, and as they are at 0 K. Whether the crystal can be doped so far, or survives these temperatures, isn't decided here.
